# Simulated properties of CaCu5P4O16, polymorph F1

The nominal charges in CaCu5P4O16 are Ca +2, Cu +2, P +5 and O -2. A structure search gave the polymorphs and their orderings their names. “The learned potential” is the interatomic potential of that search. Our DFT code, like VASP, is a plane-wave DFT code. r²SCAN+EpsX is a hybrid whose share of exact exchange is set by the crystal's calculated ε∞. These logs supplement a report on the compound, whose other calculations supply the inputs that aren't derived here.

F1-1, one ordering of polymorph F1, as relaxed in r²SCAN+rVV10 with no U, in fractional coordinates:
P-1; a 4.943, b 6.290, c 9.300, α 93.0, β 90.6, γ 92.4
Ca 1g 0.000 0.500 0.500
Cu 2i 0.038 0.333 0.884
Cu 2i 0.467 0.142 0.375
Cu 1d 0.500 0.000 0.000
P 2i 0.998 0.159 0.182
P 2i 0.495 0.347 0.696
O 2i 0.909 0.200 0.335
O 2i 0.608 0.320 0.844
O 2i 0.946 0.347 0.086
O 2i 0.580 0.163 0.585
O 2i 0.305 0.108 0.178
O 2i 0.181 0.343 0.694
O 2i 0.395 0.447 0.370
O 2i 0.169 0.035 0.890
Ca has 6 O at 2.30–2.39 Å; Cu has 4 or 5 O at 1.91–2.24 Å; P has 4 O at 1.50–1.58 Å.
By those neighbours, no two Ca share an anion; the Cu polyhedra share corners and edges with one another and form sheets; no two P share an anion. All the bonds between cations and anions together form a three-dimensional network.

A calculation below may use another cell or other axes, or relax the structure again.

## Magnetism of CaCu5P4O16, polymorph F1

These runs look for the magnetic ground state. They fix a Hubbard U, try several fillings of the open shells, and go on to compare spin orders where there are any to compare.

Starting structure, polymorph F1 (state F1-1), as r²SCAN+rVV10 relaxed it
atoms  volume (Å³ an atom)
26     11.096

Our DFT code, linear response in r²SCAN+U, polymorph F1, in a first state, with U in = Cu 4.0 eV, cell repeated 2×1×1
Crystal: 52 atoms, lattice volume = 576.967 Å³
Cu (atom 21 and its equivalents): n₀ = 9.2052, χ₀ = -0.0671 eV⁻¹, χ = -0.0576 eV⁻¹, U = 2.443 eV
Cu (atom 22 and its equivalents): n₀ = 9.2121, χ₀ = -0.0736 eV⁻¹, χ = -0.0618 eV⁻¹, U = 2.580 eV
Cu (atom 25 and its equivalents): n₀ = 9.2067, χ₀ = -0.0737 eV⁻¹, χ = -0.0619 eV⁻¹, U = 2.580 eV

Our DFT code, linear response in r²SCAN+U, polymorph F1, in the lowest state of the search below, with U in = Cu 2.53 eV, cell repeated 2×1×1
Crystal: 52 atoms, lattice volume = 576.967 Å³
Cu (atom 21 and its equivalents): n₀ = 9.2233, χ₀ = -0.0749 eV⁻¹, χ = -0.0625 eV⁻¹, U = 2.627 eV
Cu (atom 22 and its equivalents): n₀ = 9.2312, χ₀ = -0.0821 eV⁻¹, χ = -0.0670 eV⁻¹, U = 2.746 eV
Cu (atom 25 and its equivalents): n₀ = 9.2268, χ₀ = -0.0836 eV⁻¹, χ = -0.0676 eV⁻¹, U = 2.825 eV

U by element, polymorph F1. The U used comes from the state before the last search, as the mean over that element's sites, and the last column is how far it moves when recalculated in that search's lowest state
element  U used (eV)  from             change (eV)
Cu       2.53         linear response  0.18

Occupation-matrix control in r²SCAN+U, polymorph F1, Cu with 9 electrons: 5 of 5 starts converged, and the lowest 5 end within 1 meV an ion of each other
above lowest (eV an ion)  gap (eV)  moments (μB)
0.0000                    1.53      O |m| 0.01 to 0.11 Cu |m| 0.75 to 0.75

Our DFT code, U-ramping in r²SCAN+U, polymorph F1 (some columns)
ramp step   1: up U = 0.0000 eV  F+E_penalty+E_count = -47119.56991005 eV  (n_scf = 25, accepted)
ramp step   2: up U = 0.2500 eV  F+E_penalty+E_count = -47119.39411069 eV  (n_scf = 12, accepted)
ramp step   3: up U = 0.5000 eV  F+E_penalty+E_count = -47119.22044169 eV  (n_scf = 12, accepted)
ramp step   4: up U = 1.0000 eV  F+E_penalty+E_count = -47118.87894191 eV  (n_scf = 12, accepted)
ramp step   5: up U = 1.5000 eV  F+E_penalty+E_count = -47118.54460266 eV  (n_scf = 13, accepted)
ramp step   6: up U = 2.2500 eV  F+E_penalty+E_count = -47118.05554747 eV  (n_scf = 15, accepted)
ramp step   7: up U = 2.5300 eV  F+E_penalty+E_count = -47117.87665518 eV  (n_scf = 13, accepted)

The routes to the ground state at that U, polymorph F1. Each is named for its start, which the run is free to leave. The fillings tried have the nominal charge's count of electrons, or one within an electron of it. Where none of them beat the state that the search began with, an element's lowest filling is that state's
route                          E (eV)        gap (eV)  moments (μB)
lowest of all                  -47117.91729  1.656     O |m| 0.00 to 0.10 Cu -0.75,-0.75,-0.75,-0.75,+0.73
each element's lowest filling  -47117.87665  1.535     O |m| 0.01 to 0.11 Cu +0.75,+0.75,+0.75,+0.75,+0.75
Our code's search              -47117.91729  1.656     O |m| 0.00 to 0.10 Cu -0.75,-0.75,-0.75,-0.75,+0.73
U-ramping                      -47117.87666  1.532     O |m| 0.01 to 0.11 Cu +0.75,+0.75,+0.75,+0.75,+0.75

The state that goes on, after relaxation of the cell and atoms in r²SCAN+U+D4, polymorph F1
state      atoms  volume (Å³ an atom)  space group  E (eV)        gap (eV)  moments (μB)
filling 1  26     11.152               P-1          -47120.35337  1.54      O |m| 0.01 to 0.11 Cu +0.75,+0.75,+0.75,+0.75,+0.75

The primitive cell to which the supercells and wavevectors below refer, and its spins, polymorph F1
a =   4.9515   0.0023   0.0038  (Å; length 4.952)
b =  -0.2569   6.2989  -0.0024  (Å; length 6.304)
c =  -0.1036  -0.4658   9.2964  (Å; length 9.309)
element  fractional position   moment (μB)
Cu       0.0365 0.3331 0.8831  +0.75
Cu       0.4691 0.1434 0.3744  +0.75
Cu       0.9638 0.6669 0.1163  +0.75
Cu       0.5313 0.8571 0.6250  +0.75
Cu       0.5004 0.0003 0.9998  +0.75

Collinear spin orders in r²SCAN+U, polymorph F1: the lowest 14 of 45, each against parallel spins in its own supercell (rows of the matrix on the primitive cell)
supercell    spins       above parallel (meV a primitive cell)  gap (eV)
100/011/002  ududududud  -62.028                                1.91
100/020/001  uuddudduud  -57.007                                1.86
100/020/001  uuduuddudd  -53.086                                1.79
110/020/001  uuddudduud  -50.624                                1.85
100/011/002  uuuuuddddd  -44.228                                1.73
110/020/001  uuududddud  -44.146                                1.83
101/010/002  uddudduudu  -42.345                                1.77
110/020/001  uuuuuddddd  -41.726                                1.80
100/011/002  uuuudddddu  -40.647                                1.83
110/020/001  ududududud  -40.230                                1.79
100/020/001  ududududud  -38.894                                1.75
100/020/001  uuuuuddddd  -38.841                                1.75
100/010/001  uuuud       -38.213                                1.56
100/020/001  udduuduudd  -37.715                                1.69

The order that is called the lowest from here on, polymorph F1
ududududud in 100/011/002

Our DFT code, HSE06, polymorph F1, the lowest order, run in supercell 100/011/002
Crystal: 52 atoms, lattice volume = 579.902 Å³
Magnetization: 0.0000 μB (221.0000 up, 221.0000 down)
Absolute magnetization: 9.8917 μB (∫|ρ↑−ρ↓|, with the PAW one-centre terms)
E sigma→0 (E₀):  -94093.262481 eV

Our DFT code, HSE06, polymorph F1, a rival (uuuuuddddd in 100/011/002), run in supercell 100/011/002
Crystal: 52 atoms, lattice volume = 579.902 Å³
Magnetization: 0.0000 μB (221.0000 up, 221.0000 down)
Absolute magnetization: 10.1164 μB (∫|ρ↑−ρ↓|, with the PAW one-centre terms)
E sigma→0 (E₀):  -94093.240026 eV

That rival above the lowest order, polymorph F1. It is the closest among the orders that fit one supercell with the lowest, kept their moments before the hybrid and differ from it in the fitted pairs' alignments. The hybrid's difference is rounded to a hundredth of a meV
functional  meV a primitive cell
r²SCAN+U    17.800
HSE06       11.230
other orders that lie below that rival in r²SCAN+U and weren't run in HSE06: 3, the nearest within 5.021 meV of the lowest

Classical Monte Carlo on the fitted couplings, without anisotropy, polymorph F1. Those that aren't determined keep the damped fit's own values. The order parameter m is the root of the spins' share in their strongest wavevector, and the other columns are the largest cell's. χ is from the net moment's mean square with nothing subtracted, so in a cell with a net moment it grows with the cell
T (K)  m, 480 spins  m, 960 spins  m, 3600 spins  C (k_B a spin)  χ (μB/T a spin)  net moment / saturation  wavevector
10.8   0.875         0.873         0.869          1.07            0.00159          0.006                    0 0.5 0.5
14.4   0.825         0.825         0.820          1.15            0.00159          0.006                    0 0.5 0.5
19.1   0.754         0.754         0.744          1.21            0.00153          0.007                    0 0.5 0.5
23.6   0.675         0.675         0.662          1.08            0.00165          0.008                    0 0.5 0.5
31.3   0.483         0.494         0.459          1.77            0.00171          0.010                    0 0.5 0.5
41.6   0.258         0.190         0.114          0.72            0.00173          0.012                    0 0.5 0.333
51.4   0.211         0.158         0.089          0.33            0.00146          0.012                    0 0.4 0.667
68.2   0.195         0.145         0.080          0.21            0.00129          0.013                    0 0.4 0.167
84.4   0.192         0.140         0.077          0.10            0.000987         0.012                    0 0.5 0.333

Peaks in that Monte Carlo, polymorph F1
spins  peak of m's variance (K)  maximum of smoothed C (K)  its height (k_B a spin)
480    33.68                     33.6                       1.60
960    34.59                     31.3                       1.56
3600   34.96                     27.2                       1.65
peak of m's variance for 8 sets of couplings drawn from the fit's errors, each cooled through half as many temperatures, 480 spins (K): 26.91, 33.99, 18.22, 41.81, 35.25, 20.77, 27.63, 25.21
their standard deviation (K): 7.86
m at the lowest temperature (1.85 K), from the smallest cell to the largest: 0.980, 0.980, 0.979
the largest cell's strongest wavevector at the 46 temperatures below the peak: 0 0.5 0.5 at 46
its highest m there: 0.979

The lowest order after its own relaxation in r²SCAN+U+D4, polymorph F1. A supercell has its own k-mesh, so this energy doesn't compare with the primitive cell's
state         atoms  volume (Å³ an atom)  space group  E (eV)        gap (eV)  moments (μB)
lowest order  52     11.154               P-1          -94240.83705  1.958     Cu |m| 0.73 to 0.74



Our DFT code, the lowest of the runs with spin–orbit coupling, polymorph F1. Fully relativistic potentials give this energy a zero of its own.
r²SCAN+U gives a shell that isn't half full too little orbital moment, in an f shell by several times, so its orbital and total moments here are unreliable
Magnetization: |M| = 0.0000 μB,  M = (+0.0000, +0.0000, +0.0000) μB
E sigma→0 (E₀):  -94215.028459 eV
--- Hubbard shell moments (per corrected site; Tr N in electrons; μ in μ_B) ---
  shell 0 (Cu): Tr N=9.2270  μ_S=(-0.1266, +0.6806, +0.1451)  μ_L=(-0.0033, +0.0482, +0.0063)  μ=(-0.1300, +0.7287, +0.1514)
  shell 1 (Cu): Tr N=9.2386  μ_S=(+0.1248, -0.6690, -0.1428)  μ_L=(+0.0188, -0.0299, -0.0113)  μ=(+0.1436, -0.6989, -0.1541)
  shell 2 (Cu): Tr N=9.2270  μ_S=(-0.1266, +0.6806, +0.1451)  μ_L=(-0.0034, +0.0481, +0.0063)  μ=(-0.1300, +0.7287, +0.1514)
  shell 3 (Cu): Tr N=9.2386  μ_S=(+0.1248, -0.6690, -0.1428)  μ_L=(+0.0188, -0.0299, -0.0113)  μ=(+0.1436, -0.6989, -0.1541)
  shell 4 (Cu): Tr N=9.2352  μ_S=(-0.1248, +0.6687, +0.1418)  μ_L=(+0.0056, +0.0806, +0.0011)  μ=(-0.1192, +0.7492, +0.1429)
  (the other shells' lines are left out)

Our DFT code, high-frequency dielectric tensor by linear response in HSE06, polymorph F1, and the hybrid's share of exact exchange
  3.034   -0.047   -0.012
 -0.047    3.128   -0.010
 -0.012   -0.010    3.272
3 / trace = 3 / 9.434 = 0.318
Our DFT code warned that the k-mesh looks too coarse for this response.

On the structure relaxed in r2SCAN+EpsX+D4, polymorph F1 (52 atoms, P-1, 10.939 Å³ an atom). The gaps are between the points of a coarse k-mesh, and so are upper limits
method and order                E (eV)        gap (eV)  net moment (μB)  moments (μB)
r2SCAN+EpsX+D4, lowest order    -94209.10121  6.557     0.0              Cu |m| 0.84 to 0.84
r2SCAN+EpsX+D4, parallel spins  -94209.0703   6.256     10.0             Cu |m| 0.84 to 0.85
HSE06+D4, lowest order          -94103.90087  3.772     0.0              Cu |m| 0.79 to 0.79

The lowest order's own cell after that relaxation, and its moments over 0.3 μB, polymorph F1
a =   4.9092  -0.0004   0.0011  (Å; length 4.909)
b =  -0.3657   5.8071   9.2576  (Å; length 10.934)
c =   0.1507  -6.7146   9.2497  (Å; length 11.431)
element  fractional position   moment (μB)
Cu       0.0355 0.6084 0.2746  +0.84
Cu       0.4700 0.2589 0.1150  -0.84
Cu       0.9648 0.3914 0.7250  +0.84
Cu       0.5304 0.7410 0.8845  -0.84
Cu       0.5002 0.9999 0.9998  +0.84
Cu       0.0355 0.1084 0.7746  -0.84
Cu       0.4700 0.7589 0.6150  +0.84
Cu       0.9648 0.8914 0.2250  -0.84
Cu       0.5304 0.2410 0.3845  +0.84
Cu       0.5002 0.4999 0.4998  -0.84

### Limits

An order is the lowest only among the collinear ones that were tried, and on the one state of the open shells that they started from. Any temperature is for classical spins with fitted couplings. For an open f shell that isn't half filled, those leave out the shell's large anisotropy, and the temperature is no prediction.

## Charges and bonding of CaCu5P4O16 in polymorph F1

Values are for ordering F1-1 (P-1) alone. It stands for 100% of this polymorph's weight at 300 K, which includes any orderings that have no DFT of their own.

Bader's analysis divides space at the surfaces across which the electron density has no gradient, so that each nucleus has a basin. The basins were found in the density of all electrons, rebuilt from the projector-augmented waves, with the weights of Yu and Trinkle in critic2. The smooth valence density was then added up in them, since a grid can't resolve the cusps at the nuclei.

The cell has 26 atoms, and these vectors in Å, which fix the axes x, y and z and all fractional coordinates: a₁ = (4.9432, -0.0006, 0.0045); a₂ = (-0.2602, 6.2848, -0.0124); a₃ = (-0.1019, -0.4794, 9.2867). The density is that of r²SCAN+rVV10 in VASP at 600 eV, on a 5×4×3 mesh of k-points, and is tabulated on a grid of 72×90×144 points. A Hubbard U − J of 3.3 eV on the d shell of Cu is added, as calculated in VASP for this composition, chosen within the range tried to match HSE06's moment, and the structure is kept as it was relaxed, without a U and with the relaxation's own spins. The spins are in the lowest collinear order that was found for a cell of 26 atoms, with opposed sublattices.

```
       N       E                     dE             d eps       ncg     rms          rms(c)
DAV:   1     0.649120936514E+04    0.64912E+04   -0.11330E+05 23872   0.338E+03
DAV:   2     0.155180279017E+04   -0.49394E+04   -0.45465E+04 23056   0.140E+03
DAV:   3     0.352867245127E+02   -0.15165E+04   -0.13880E+04 30352   0.876E+02
DAV:   4    -0.268403775943E+03   -0.30369E+03   -0.27338E+03 32920   0.470E+02
DAV:   5    -0.317039076672E+03   -0.48635E+02   -0.46358E+02 33584   0.239E+02
DAV:   6    -0.323437808297E+03   -0.63987E+01   -0.62695E+01 33728   0.676E+01    0.349E+01
DAV:   7    -0.242221975867E+03    0.81216E+02   -0.77342E+01 30272   0.165E+02    0.221E+01
DAV:   8    -0.236816629920E+03    0.54053E+01   -0.26699E+01 33600   0.738E+01    0.140E+01
DAV:   9    -0.236394828625E+03    0.42180E+00   -0.80545E+00 33160   0.401E+01    0.102E+01
DAV:  10    -0.236807354345E+03   -0.41253E+00   -0.30880E+00 28576   0.366E+01    0.315E+00
DAV:  11    -0.236953443863E+03   -0.14609E+00   -0.87003E-01 32704   0.168E+01    0.124E+00
DAV:  12    -0.236944809239E+03    0.86346E-02   -0.15754E-01 30312   0.671E+00    0.630E-01
DAV:  13    -0.236946777721E+03   -0.19685E-02   -0.41566E-02 32552   0.347E+00    0.409E-01
DAV:  14    -0.236947657837E+03   -0.88012E-03   -0.14016E-02 32656   0.287E+00    0.242E-01
DAV:  15    -0.236948267972E+03   -0.61014E-03   -0.53509E-03 30296   0.165E+00    0.114E-01
DAV:  16    -0.236948541620E+03   -0.27365E-03   -0.11166E-03 33168   0.698E-01    0.858E-02
DAV:  17    -0.236948801329E+03   -0.25971E-03   -0.75867E-04 33432   0.719E-01    0.541E-02
DAV:  18    -0.236948956899E+03   -0.15557E-03   -0.31647E-04 28728   0.412E-01    0.432E-02
DAV:  19    -0.236949110715E+03   -0.15382E-03   -0.16876E-04 25680   0.481E-01    0.276E-02
DAV:  20    -0.236949186315E+03   -0.75600E-04   -0.15086E-04 18256   0.361E-01    0.168E-02
DAV:  21    -0.236949222549E+03   -0.36233E-04   -0.82782E-05 18768   0.264E-01    0.879E-03
DAV:  22    -0.236949233716E+03   -0.11167E-04   -0.78376E-05 21272   0.894E-02    0.721E-03
DAV:  23    -0.236949231566E+03    0.21501E-05   -0.76548E-06 13504   0.531E-02
   1 F= -.23694923E+03 E0= -.23694923E+03  d E =-.522269E-30  mag=     3.0000
```

This is critic2's table, with the atoms in order of atomic number. Volumes are in bohr³, each of 0.14818 Å³. The last column has the valence electrons in each basin, and the columns cp, ncp and mult, which label the sites, aren't used. Nor are Pop and Lap, the sums of the whole density and its Laplacian, which the cusps spoil.

```
* Integrated atomic properties
# Integrable properties 1 to 4
# Id   cp   ncp   Name  Z   mult     Volume            Pop             Lap          electrons
  1    1    1      O    8   --   1.03310450E+02  9.50240677E+00 -1.61044604E-03  7.50511553E+00
  2    2    2      O    8   --   1.02891548E+02  9.48483896E+00  6.73419498E-01  7.48519361E+00
  3    3    1      O    8   --   1.03310463E+02  9.50240660E+00 -1.60347997E-03  7.50511573E+00
  4    4    2      O    8   --   1.02891549E+02  9.48483959E+00  6.73429961E-01  7.48519343E+00
  5    5    3      O    8   --   8.87749665E+01  9.45714486E+00 -7.61122967E-02  7.43359348E+00
  6    6    4      O    8   --   9.15879499E+01  9.40672486E+00  4.47027534E-01  7.41849034E+00
  7    7    3      O    8   --   8.87749591E+01  9.45714523E+00 -7.61117195E-02  7.43359328E+00
  8    8    4      O    8   --   9.15879489E+01  9.40672431E+00  4.47049698E-01  7.41849018E+00
  9    9    5      O    8   --   8.68612832E+01  9.44742661E+00 -4.47031867E-01  7.42243824E+00
  10   10   6      O    8   --   9.35309813E+01  9.61350246E+00 -2.87937047E-01  7.47295969E+00
  11   11   7      O    8   --   8.50012458E+01  9.46798842E+00 -3.73675094E-01  7.48589966E+00
  12   12   8      O    8   --   7.68957037E+01  9.52223376E+00  4.07198629E-01  7.42483520E+00
  13   13   7      O    8   --   8.50012439E+01  9.46798911E+00 -3.73674493E-01  7.48589965E+00
  14   14   8      O    8   --   7.68956914E+01  9.52223292E+00  4.07199679E-01  7.42483534E+00
  15   15   6      O    8   --   9.35309779E+01  9.61350241E+00 -2.87937811E-01  7.47295946E+00
  16   16   5      O    8   --   8.68612793E+01  9.44742723E+00 -4.47030254E-01  7.42243838E+00
  17   17   9      P    15  --   2.01006936E+01  1.14546532E+01  3.37618201E-01  1.26308663E+00
  18   18   10     P    15  --   2.04715951E+01  1.10111066E+01 -1.94944806E-01  1.27249078E+00
  19   19   9      P    15  --   2.01006933E+01  1.14546532E+01  3.37618004E-01  1.26308657E+00
  20   20   10     P    15  --   2.04715955E+01  1.10111069E+01 -1.94944600E-01  1.27249084E+00
  21   21   11     Ca   20  --   7.80082544E+01  2.95458609E+01 -1.37600067E-01  8.34815840E+00
  22   22   12     Cu   29  --   6.39731285E+01  2.79671021E+01  3.38192835E-02  1.76536547E+01
  23   23   13     Cu   29  --   6.66849859E+01  2.73027421E+01  2.15682460E-01  1.76647551E+01
  24   24   12     Cu   29  --   6.39731197E+01  2.79671019E+01  3.38203050E-02  1.76536551E+01
  25   25   13     Cu   29  --   6.66849727E+01  2.73027408E+01  2.15694653E-01  1.76647548E+01
  26   26   14     Cu   29  --   6.86053918E+01  7.12260965E+01 -1.32936392E+00  1.76468029E+01
------------------------------------------------------------------------------------------------
  Sum                            1.94678267E+03  4.08047698E+02 -4.36721770E-11  2.20999987E+02
```

critic2 took 3.8 s, reading the grids included, with 16 threads (AMD EPYC).

The basins hold 221.000 of the cell's 221 valence electrons, and fill 288.48 of its 288.48 Å³. An atom's charge is the valence count that the calculation gives it, less the electrons N in its basin. Its radius is that of a sphere of the basin's volume.

The moments are sums of VASP's spin density in soft-edged spheres round the atoms, as large as can be without overlapping (radii Cu 0.87 Å). They miss the spin between the spheres, so they can lie below VASP's projected moments.

| Site | Atoms | Fractional position | Valence | N | Charge (e) | Volume (Å³) | Radius (Å) | Moment in a sphere (μB) |
| --- | --- | --- | --- | --- | --- | --- | --- | --- |
| Ca | 1 | 0.000 0.500 0.500 | 10 | 8.348 | +1.652 | 11.56 | 1.40 | 0.00 |
| Cu1 | 2 | 0.038 0.333 0.884 | 19 | 17.654 | +1.346 | 9.48 | 1.31 | +0.79, +0.79 |
| Cu2 | 2 | 0.467 0.142 0.375 | 19 | 17.665 | +1.335 | 9.88 | 1.33 | +0.79, +0.79 |
| Cu3 | 1 | 0.500 0.000 0.000 | 19 | 17.647 | +1.353 | 10.17 | 1.34 | -0.78 |
| P1 | 2 | 0.998 0.159 0.182 | 5 | 1.263 | +3.737 | 2.98 | 0.89 | 0.00, 0.00 |
| P2 | 2 | 0.495 0.347 0.696 | 5 | 1.272 | +3.728 | 3.03 | 0.90 | 0.00, 0.00 |
| O1 | 2 | 0.909 0.200 0.335 | 6 | 7.505 | -1.505 | 15.31 | 1.54 | 0.00, 0.00 |
| O2 | 2 | 0.608 0.320 0.844 | 6 | 7.485 | -1.485 | 15.25 | 1.54 | +0.01, +0.01 |
| O3 | 2 | 0.946 0.347 0.086 | 6 | 7.434 | -1.434 | 13.16 | 1.46 | +0.07, +0.07 |
| O4 | 2 | 0.580 0.163 0.585 | 6 | 7.418 | -1.418 | 13.57 | 1.48 | +0.09, +0.09 |
| O5 | 2 | 0.305 0.108 0.178 | 6 | 7.422 | -1.422 | 12.87 | 1.45 | 0.00, 0.00 |
| O6 | 2 | 0.181 0.343 0.694 | 6 | 7.473 | -1.473 | 13.86 | 1.49 | +0.04, +0.04 |
| O7 | 2 | 0.395 0.447 0.370 | 6 | 7.486 | -1.486 | 12.60 | 1.44 | +0.04, +0.04 |
| O8 | 2 | 0.169 0.035 0.890 | 6 | 7.425 | -1.425 | 11.39 | 1.40 | 0.00, 0.00 |

For an error bar the charges were found again in r²SCAN+U with lighter settings: 500 eV, a 2×2×1 mesh, a grid of 60×80×120 points and no rVV10.

```
* Integrated atomic properties
# Integrable properties 1 to 4
# Id   cp   ncp   Name  Z   mult     Volume            Pop             Lap          electrons
  1    1    1      O    8   --   1.03061127E+02  9.48317617E+00 -1.13314712E+00  7.50036755E+00
  2    2    2      O    8   --   1.02631862E+02  9.40098658E+00  1.48175443E+00  7.47990508E+00
  3    3    1      O    8   --   1.03061127E+02  9.48317617E+00 -1.13314712E+00  7.50036755E+00
  4    4    2      O    8   --   1.02631862E+02  9.40098658E+00  1.48175443E+00  7.47990508E+00
  5    5    3      O    8   --   8.90427054E+01  9.40347101E+00  3.35672471E-01  7.43308449E+00
  6    6    4      O    8   --   9.18566305E+01  9.50820283E+00  6.89008194E-01  7.41868365E+00
  7    7    3      O    8   --   8.90427054E+01  9.40347101E+00  3.35672471E-01  7.43308449E+00
  8    8    4      O    8   --   9.18566305E+01  9.50820283E+00  6.89008195E-01  7.41868365E+00
  9    9    5      O    8   --   8.67619066E+01  9.35531125E+00 -7.68992542E-01  7.41846076E+00
  10   10   6      O    8   --   9.32060018E+01  9.44958001E+00  1.13420016E-01  7.46596129E+00
  11   11   7      O    8   --   8.52480340E+01  9.43992490E+00  6.81633953E-01  7.48620767E+00
  12   12   8      O    8   --   7.69849764E+01  9.52063098E+00 -1.22868950E+00  7.42272411E+00
  13   13   7      O    8   --   8.52480340E+01  9.43992490E+00  6.81633953E-01  7.48620767E+00
  14   14   8      O    8   --   7.69849764E+01  9.52063098E+00 -1.22868950E+00  7.42272411E+00
  15   15   6      O    8   --   9.32060018E+01  9.44958001E+00  1.13420016E-01  7.46596129E+00
  16   16   5      O    8   --   8.67619066E+01  9.35531125E+00 -7.68992542E-01  7.41846076E+00
  17   17   9      P    15  --   2.02284484E+01  1.14787833E+01  3.91814612E-01  1.27550338E+00
  18   18   10     P    15  --   2.06292793E+01  1.08154095E+01 -6.04247092E-02  1.28680842E+00
  19   19   9      P    15  --   2.02284484E+01  1.14787833E+01  3.91814612E-01  1.27550338E+00
  20   20   10     P    15  --   2.06292793E+01  1.08154095E+01 -6.04247092E-02  1.28680842E+00
  21   21   11     Ca   20  --   7.79245045E+01  3.72380643E+01 -1.11732964E-01  8.34645699E+00
  22   22   12     Cu   29  --   6.39628886E+01  2.65412192E+01 -4.21350501E-01  1.76527598E+01
  23   23   13     Cu   29  --   6.66445908E+01  2.80954680E+01  1.54873387E-01  1.76625695E+01
  24   24   12     Cu   29  --   6.39628886E+01  2.65412192E+01 -4.21350501E-01  1.76527598E+01
  25   25   13     Cu   29  --   6.66445908E+01  2.80954680E+01  1.54873387E-01  1.76625695E+01
  26   26   14     Cu   29  --   6.83412657E+01  9.92467977E+01 -3.59412421E-01  1.76474586E+01
------------------------------------------------------------------------------------------------
  Sum                            1.94678267E+03  4.41469190E+02 -7.53290763E-11  2.20999987E+02
```

critic2 took 1.8 s, reading the grids included, with 16 threads (AMD EPYC).

Then they were found with those settings in the hybrid HSE06, with no U.

```
       N       E                     dE             d eps       ncg     rms          rms(c)
DAV:   1    -0.213831247358E+03   -0.21383E+03   -0.26069E+00  3500   0.280E+01    0.146E+00
DAV:   2    -0.213840449838E+03   -0.92025E-02   -0.24355E-01  3660   0.114E+01    0.141E+00
DAV:   3    -0.213837450543E+03    0.29993E-02   -0.69867E-02  3648   0.575E+00    0.119E+00
DAV:   4    -0.213838541655E+03   -0.10911E-02   -0.12022E-02  3024   0.168E+00    0.931E-01
DAV:   5    -0.213838526912E+03    0.14744E-04   -0.24504E-03  1812   0.943E-01    0.710E-01
DAV:   6    -0.213838418412E+03    0.10850E-03   -0.87395E-04  1208   0.616E-01    0.534E-01
DAV:   7    -0.213838374770E+03    0.43642E-04   -0.81160E-04  1212   0.457E-01    0.402E-01
DAV:   8    -0.213838371430E+03    0.33399E-05   -0.81482E-04  1196   0.464E-01    0.302E-01
DAV:   9    -0.213838371081E+03    0.34932E-06   -0.57037E-04  1180   0.461E-01    0.228E-01
DAV:  10    -0.213838378087E+03   -0.70059E-05   -0.49630E-04  1172   0.403E-01    0.171E-01
DAV:  11    -0.213838387727E+03   -0.96405E-05   -0.37546E-04  1144   0.421E-01    0.129E-01
DAV:  12    -0.213838402405E+03   -0.14678E-04   -0.32637E-04  1152   0.351E-01    0.960E-02
DAV:  13    -0.213838417744E+03   -0.15339E-04   -0.25093E-04  1128   0.346E-01    0.719E-02
DAV:  14    -0.213838432677E+03   -0.14933E-04   -0.19756E-04  1104   0.303E-01
   1 F= -.21383843E+03 E0= -.21383843E+03  d E =-.134089E-35  mag=     3.0000
```

```
* Integrated atomic properties
# Integrable properties 1 to 4
# Id   cp   ncp   Name  Z   mult     Volume            Pop             Lap          electrons
  1    1    1      O    8   --   1.03183846E+02  9.48693380E+00 -1.12179640E+00  7.50415737E+00
  2    2    2      O    8   --   1.02733679E+02  9.40603220E+00  1.53552577E+00  7.48480696E+00
  3    3    1      O    8   --   1.03183810E+02  9.48693291E+00 -1.12177798E+00  7.50415641E+00
  4    4    2      O    8   --   1.02733674E+02  9.40603198E+00  1.53552922E+00  7.48480659E+00
  5    5    3      O    8   --   8.90057644E+01  9.40523292E+00  3.04380527E-01  7.43494593E+00
  6    6    4      O    8   --   9.18118296E+01  9.51148062E+00  7.08795854E-01  7.42187347E+00
  7    7    3      O    8   --   8.90057698E+01  9.40523329E+00  3.04381750E-01  7.43494625E+00
  8    8    4      O    8   --   9.18118407E+01  9.51148066E+00  7.08792832E-01  7.42187359E+00
  9    9    5      O    8   --   8.67756404E+01  9.35802514E+00 -7.02855743E-01  7.42115699E+00
  10   10   6      O    8   --   9.32239454E+01  9.45002269E+00  1.05915527E-01  7.46644943E+00
  11   11   7      O    8   --   8.52513373E+01  9.44244637E+00  6.54161334E-01  7.48865718E+00
  12   12   8      O    8   --   7.69542854E+01  9.52208490E+00 -1.18575648E+00  7.42428691E+00
  13   13   7      O    8   --   8.52513123E+01  9.44244618E+00  6.54144104E-01  7.48865652E+00
  14   14   8      O    8   --   7.69542961E+01  9.52208437E+00 -1.18581287E+00  7.42428639E+00
  15   15   6      O    8   --   9.32239383E+01  9.45002289E+00  1.05916268E-01  7.46644940E+00
  16   16   5      O    8   --   8.67756054E+01  9.35802529E+00 -7.02860937E-01  7.42115640E+00
  17   17   9      P    15  --   2.02780566E+01  1.14903986E+01  3.69949784E-01  1.28697531E+00
  18   18   10     P    15  --   2.06653739E+01  1.08269712E+01 -5.75974722E-02  1.29817219E+00
  19   19   9      P    15  --   2.02780393E+01  1.14903971E+01  3.69950158E-01  1.28697404E+00
  20   20   10     P    15  --   2.06653776E+01  1.08269716E+01 -5.75968420E-02  1.29817233E+00
  21   21   11     Ca   20  --   7.77270940E+01  3.72246204E+01 -6.89607808E-02  8.33184379E+00
  22   22   12     Cu   29  --   6.39430618E+01  2.65284630E+01 -3.93819249E-01  1.76400535E+01
  23   23   13     Cu   29  --   6.65846388E+01  2.80804468E+01  1.20282429E-01  1.76475217E+01
  24   24   12     Cu   29  --   6.39430752E+01  2.65284645E+01 -3.93818894E-01  1.76400536E+01
  25   25   13     Cu   29  --   6.65848439E+01  2.80804819E+01  1.20302674E-01  1.76475259E+01
  26   26   14     Cu   29  --   6.82325374E+01  9.92279759E+01 -6.05374580E-01  1.76300288E+01
------------------------------------------------------------------------------------------------
  Sum                            1.94678267E+03  4.41469707E+02 -2.71348499E-11  2.20999987E+02
```

The error bar is the root of the sum of the squares of the two changes in each element's mean. It covers the settings and the choice between these two functionals, and not the choice of how to divide space.

| Element | First run (e) | Lighter settings (e) | HSE06 (e) | ± |
| --- | --- | --- | --- | --- |
| Ca | +1.652 | +1.653 | +1.668 | 0.015 |
| Cu | +1.343 | +1.344 | +1.359 | 0.015 |
| P | +3.732 | +3.719 | +3.707 | 0.018 |
| O | -1.456 | -1.453 | -1.456 | 0.004 |

Hirshfeld's rule divides space otherwise. It shares the density at each point among the atoms in proportion to their free, neutral densities, and usually gives smaller charges. Here it was applied to the smooth valence density of the first run.

```
* Integrated atomic properties
# Integrable properties 1 to 4
# Id   cp   ncp   Name  Z   mult     Volume            Pop             Lap          electrons
  1    1    1      O    8   --   6.08645984E+01  8.30361212E+00 -2.49795866E+00  6.29851305E+00
  2    2    2      O    8   --   6.35200942E+01  8.32732337E+00 -2.29533018E+00  6.32003883E+00
  3    3    1      O    8   --   6.08645984E+01  8.30361162E+00 -2.49795869E+00  6.29851303E+00
  4    4    2      O    8   --   6.35200942E+01  8.32732384E+00 -2.29533092E+00  6.32003866E+00
  5    5    3      O    8   --   5.51074986E+01  8.31219399E+00 -2.34110858E+00  6.28769755E+00
  6    6    4      O    8   --   5.53584765E+01  8.26332200E+00 -2.43057329E+00  6.27499755E+00
  7    7    3      O    8   --   5.51074986E+01  8.31219443E+00 -2.34110890E+00  6.28769750E+00
  8    8    4      O    8   --   5.53584765E+01  8.26332147E+00 -2.43057258E+00  6.27499741E+00
  9    9    5      O    8   --   5.46288613E+01  8.31493207E+00 -2.29288592E+00  6.28853830E+00
  10   10   6      O    8   --   5.65017114E+01  8.44112062E+00 -2.48424935E+00  6.29740932E+00
  11   11   7      O    8   --   5.23342758E+01  8.27689740E+00 -2.57324313E+00  6.29062525E+00
  12   12   8      O    8   --   5.00203057E+01  8.38867163E+00 -2.32263737E+00  6.29084376E+00
  13   13   7      O    8   --   5.23342758E+01  8.27689808E+00 -2.57324387E+00  6.29062517E+00
  14   14   8      O    8   --   5.00203057E+01  8.38867131E+00 -2.32263689E+00  6.29084425E+00
  15   15   6      O    8   --   5.65017114E+01  8.44112053E+00 -2.48424933E+00  6.29740906E+00
  16   16   5      O    8   --   5.46288613E+01  8.31493274E+00 -2.29288629E+00  6.28853841E+00
  17   17   9      P    15  --   9.63634365E+01  1.47614112E+01  6.28022440E+00  4.61051997E+00
  18   18   10     P    15  --   9.74577066E+01  1.43105087E+01  6.10765535E+00  4.61350818E+00
  19   19   9      P    15  --   9.63634365E+01  1.47614114E+01  6.28022433E+00  4.61052003E+00
  20   20   10     P    15  --   9.74577066E+01  1.43105093E+01  6.10765510E+00  4.61350838E+00
  21   21   11     Ca   20  --   1.59051268E+02  3.09194497E+01  4.70510306E+00  9.71464331E+00
  22   22   12     Cu   29  --   9.90899033E+01  2.87785743E+01  1.89067505E+00  1.84425906E+01
  23   23   13     Cu   29  --   1.00751659E+02  2.80735812E+01  1.75601062E+00  1.84143222E+01
  24   24   12     Cu   29  --   9.90899033E+01  2.87785741E+01  1.89067537E+00  1.84425910E+01
  25   25   13     Cu   29  --   1.00751659E+02  2.80735803E+01  1.75601217E+00  1.84143223E+01
  26   26   14     Cu   29  --   1.03734349E+02  7.20239508E+01  1.70173849E+00  1.84261341E+01
------------------------------------------------------------------------------------------------
  Sum                            1.94678267E+03  4.08047698E+02 -4.06179979E-10  2.20999987E+02
```

critic2 took 8.8 s, reading the grids included, with 16 threads (AMD EPYC).

| Element | Valence | Mean N | Hirshfeld charge (e) | Bader charge (e) |
| --- | --- | --- | --- | --- |
| Ca | 10 | 9.715 | +0.285 | +1.652 |
| Cu | 19 | 18.428 | +0.572 | +1.343 |
| P | 5 | 4.612 | +0.388 | +3.732 |
| O | 6 | 6.294 | -0.294 | -1.456 |

The nominal charges are oxidation states that were assumed with the composition, and not calculated, so they need not be this structure's. Against them the mean Bader charges are Ca +1.65 for +2 (83%), Cu +1.34 for +2 (67%), P +3.73 for +5 (75%) and O -1.46 for -2 (73%).

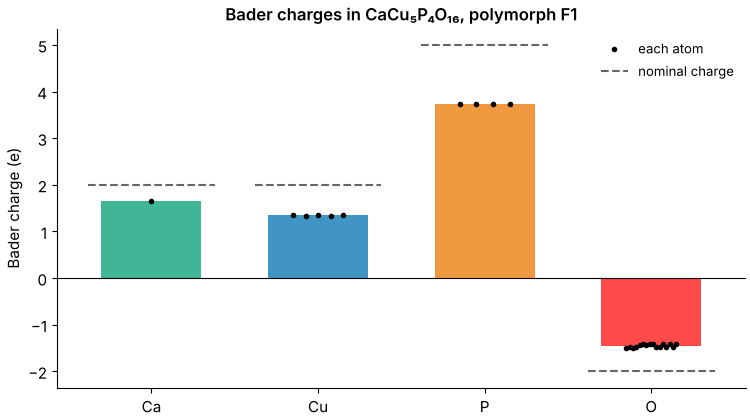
The Bader charge of each atom (dots) and each element's mean (bars), with the assumed nominal charges (dashed).

Neighbours are pairs with no third atom in the sphere that they span, and within 1.2 times either atom's nearest distance, with each distance scaled by the two covalent radii. A contact with under a fifth of the density of the densest one between the same elements is left out, as is one whose line dips twice. Along each pair's straight line the density of all electrons was interpolated, and its least value found. That lies close to the bond critical point of an unbent bond. It is low where closed shells touch, and higher where electrons are shared. Its place divides the distance into two radii.

| Pair | Distance (Å) | In the cell | Least density (e/Å³) | First radius (Å) | Second radius (Å) |
| --- | --- | --- | --- | --- | --- |
| P2–O2 | 1.502 | 2 | 1.638 | 0.62 | 0.89 |
| P1–O1 | 1.512 | 2 | 1.606 | 0.62 | 0.89 |
| P2–O7 | 1.540 | 2 | 1.481 | 0.62 | 0.92 |
| P1–O3 | 1.545 | 2 | 1.480 | 0.62 | 0.93 |
| P2–O6 | 1.548 | 2 | 1.476 | 0.62 | 0.93 |
| P1–O8 | 1.558 | 2 | 1.442 | 0.62 | 0.93 |
| P1–O5 | 1.560 | 2 | 1.441 | 0.62 | 0.94 |
| P2–O4 | 1.583 | 2 | 1.367 | 0.63 | 0.95 |
| Cu1–O6 | 1.911 | 2 | 0.646 | 0.92 | 0.99 |
| Cu1–O3 | 1.938 | 2 | 0.600 | 0.93 | 1.01 |
| Cu3–O8 | 1.951 | 2 | 0.583 | 0.94 | 1.01 |
| Cu2–O7 | 1.970 | 2 | 0.546 | 0.95 | 1.02 |
| Cu2–O4 | 1.979 | 2 | 0.552 | 0.95 | 1.03 |
| Cu2–O5 | 1.989 | 2 | 0.538 | 0.95 | 1.03 |
| Cu1–O8 | 2.008 | 2 | 0.513 | 0.96 | 1.04 |
| Cu2–O4 | 2.018 | 2 | 0.501 | 0.97 | 1.05 |
| Cu1–O3 | 2.021 | 2 | 0.488 | 0.97 | 1.05 |
| Cu3–O5 | 2.029 | 2 | 0.481 | 0.97 | 1.06 |
| Cu1–O2 | 2.151 | 2 | 0.377 | 1.05 | 1.10 |
| Cu2–O1 | 2.238 | 2 | 0.312 | 1.10 | 1.14 |
| Ca–O6 | 2.295 | 2 | 0.298 | 1.15 | 1.15 |
| Ca–O7 | 2.333 | 2 | 0.274 | 1.17 | 1.17 |
| Ca–O1 | 2.390 | 2 | 0.229 | 1.20 | 1.20 |

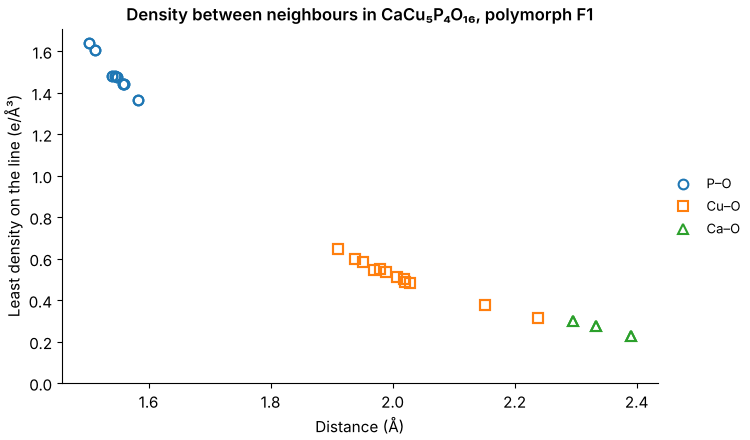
The least electron density on the straight line between each pair of neighbours, against their distance.

This is the density in e/Å³ along the densest contact of each pair of elements, against the share of the way from the first atom to the second.

| Share | P–O, 1.50 Å | Cu–O, 1.91 Å | Ca–O, 2.30 Å |
| --- | --- | --- | --- |
| 0.15 | 45.8 | 35.7 | 7.67 |
| 0.20 | 18.4 | 18.6 | 5.28 |
| 0.25 | 7.13 | 8.25 | 3.55 |
| 0.30 | 3.13 | 3.59 | 2.04 |
| 0.35 | 1.9 | 1.68 | 1.1 |
| 0.40 | 1.64 | 0.938 | 0.593 |
| 0.45 | 1.72 | 0.681 | 0.363 |
| 0.50 | 1.94 | 0.657 | 0.298 |
| 0.55 | 2.27 | 0.786 | 0.344 |
| 0.60 | 2.72 | 1.07 | 0.493 |
| 0.65 | 3.31 | 1.54 | 0.787 |
| 0.70 | 4.1 | 2.28 | 1.32 |
| 0.75 | 5.05 | 3.39 | 2.24 |
| 0.80 | 6.18 | 4.91 | 3.75 |
| 0.85 | 9.06 | 6.84 | 5.88 |

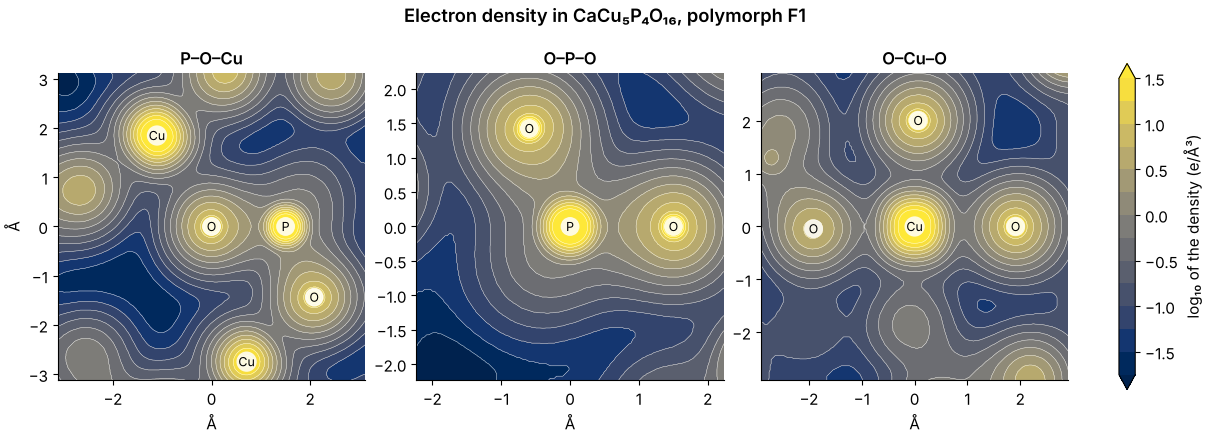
The density of all electrons in planes through P–O–Cu, O–P–O and O–Cu–O, with contours a quarter of a decade apart. Atoms within 0.35 Å of a plane are labelled.

The electron localisation function, ELF, is near 1 where electrons pair, 0.5 in a uniform gas, and near 0 between closed shells. It was found from the smooth valence orbitals, as the mean of the two spins', on a grid of 30×40×56 points, so it is only qualitative near a nucleus, and means nothing inside the cores. These are its values along the same lines.

| Share | P–O | Cu–O | Ca–O |
| --- | --- | --- | --- |
| 0.25 | 0.30 | 0.43 | 0.86 |
| 0.30 | 0.50 | 0.28 | 0.85 |
| 0.35 | 0.67 | 0.16 | 0.73 |
| 0.40 | 0.77 | 0.10 | 0.40 |
| 0.45 | 0.82 | 0.10 | 0.13 |
| 0.50 | 0.84 | 0.22 | 0.07 |
| 0.55 | 0.84 | 0.47 | 0.21 |
| 0.60 | 0.83 | 0.73 | 0.54 |
| 0.65 | 0.81 | 0.84 | 0.79 |
| 0.70 | 0.75 | 0.85 | 0.87 |
| 0.75 | 0.65 | 0.82 | 0.88 |

| Pair | Mean ELF where the density is least |
| --- | --- |
| P–O | 0.80 |
| Cu–O | 0.12 |
| Ca–O | 0.07 |

Its maxima above 0.6 that lie over 0.45 Å from every nucleus mark bonding pairs, lone pairs, or the closed outer shell of an anion or a cation. One this close to a heavy atom can lie inside its core. In a void with almost no density the function is unreliable. Those over 0.5 Å beyond the nearest atom's covalent radius aren't listed. This is the highest beside each site.

| Nearest site | ELF | Fractional position | Distance (Å) | Next nearest | Its distance (Å) |
| --- | --- | --- | --- | --- | --- |
| O4 | 0.88 | 0.300 0.825 0.429 | 0.61 | P2 | 1.88 |
| O1 | 0.88 | 0.933 0.275 0.375 | 0.59 | Ca | 1.80 |
| O3 | 0.88 | 0.167 0.650 0.929 | 0.57 | P1 | 1.83 |
| O6 | 0.88 | 0.867 0.575 0.321 | 0.60 | Ca | 1.87 |
| O2 | 0.87 | 0.433 0.750 0.125 | 0.57 | P2 | 1.84 |
| O7 | 0.87 | 0.700 0.550 0.589 | 0.61 | Ca | 1.74 |
| O8 | 0.87 | 0.233 0.075 0.839 | 0.63 | P1 | 1.83 |
| Ca | 0.87 | 0.067 0.575 0.482 | 0.60 | O7 | 2.10 |
| O5 | 0.87 | 0.367 0.200 0.179 | 0.64 | P1 | 1.83 |

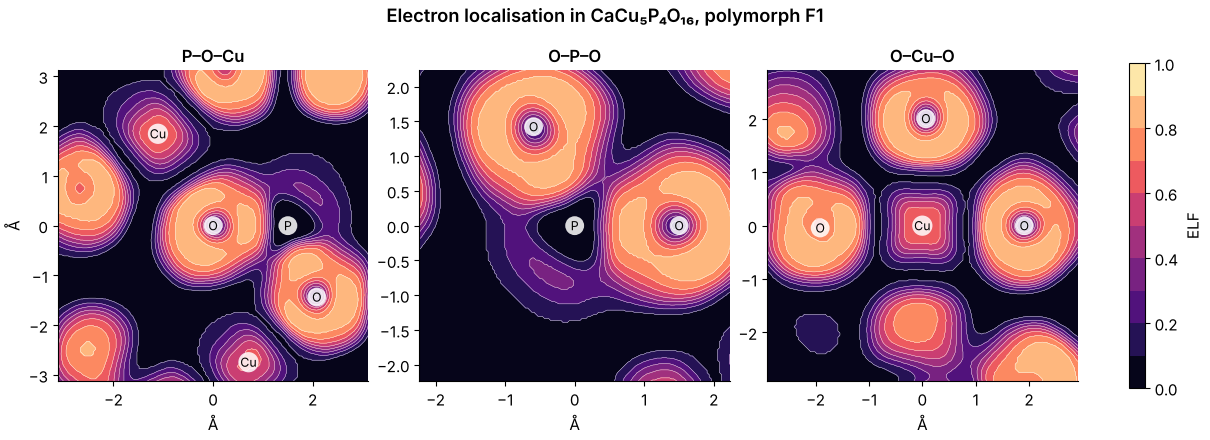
The electron localisation function of the valence electrons in planes through P–O–Cu, O–P–O and O–Cu–O. Atoms within 0.35 Å of a plane are labelled, and values inside their cores mean nothing. Any specks or ragged edges where the density is low are numerical noise.

VASP averages an electron's electrostatic energy in the smooth density over a small sphere round each nucleus. Between atoms of one element, a lower energy tends to bind the core electrons more tightly. It isn't a core level, which also feels exchange and correlation, and the true shape of the atom's own shells inside its sphere. So calculated core levels can split by more or less. These are VASP's values in eV, with the atoms in order of atomic number.

```
 average (electrostatic) potential at core
       1-118.8245       2-118.4185       3-118.8245       4-118.4185       5-119.4817
       6-119.4886       7-119.4817       8-119.4886       9-119.5326      10-119.1139
      11-119.0171      12-119.5616      13-119.0171      14-119.5616      15-119.1139
      16-119.5327      17-134.6300      18-134.2856      19-134.6300      20-134.2856
      21 -97.1874      22 -97.8106      23 -98.0574      24 -97.8106      25 -98.0574
      26 -98.1566
```

| Site | Energy at the core (eV) | Below the element's mean (eV) | Madelung potential of the Bader charges (V) | Of the nominal charges (V) |
| --- | --- | --- | --- | --- |
| Ca | -97.187 | 0.00 | -17.04 | -21.87 |
| Cu1 | -97.811 | -0.17 | -17.63 | -25.18 |
| Cu2 | -98.057 | +0.08 | -17.23 | -25.10 |
| Cu3 | -98.157 | +0.18 | -17.32 | -24.77 |
| P1 | -134.630 | +0.17 | -43.44 | -58.62 |
| P2 | -134.286 | -0.17 | -43.71 | -59.06 |
| O1 | -118.825 | -0.36 | +21.75 | +28.74 |
| O2 | -118.418 | -0.76 | +20.85 | +28.42 |
| O3 | -119.482 | +0.30 | +21.04 | +29.44 |
| O4 | -119.489 | +0.31 | +20.18 | +28.09 |
| O5 | -119.533 | +0.35 | +21.23 | +29.68 |
| O6 | -119.114 | -0.07 | +22.06 | +29.63 |
| O7 | -119.017 | -0.16 | +22.34 | +29.70 |
| O8 | -119.562 | +0.38 | +21.84 | +30.51 |

The Madelung potentials are Ewald sums over point charges at the other nuclei. A higher one binds electrons more tightly, but it leaves out the atom's own charge and the shapes of its neighbours, so it need not follow small shifts. Their energy, E = ½ Σ qV, is -24.90 eV per atom with the Bader charges and -46.31 with the nominal ones.

## Thermal expansion and heat capacity of polymorph F1

The phonons here are calculated in the learned interatomic potential that was used for the structure search.

A harmonic crystal doesn't expand. A real one does because its frequencies change with strain, so that straining it can lower the phonons' free energy at the cost of some elastic energy. Two routes are taken. The first expands to first order about the static structure, which gives every direction. The second finds the least of the free energy over several volumes, which also gives the bulk modulus against temperature, but it keeps the static shape of the cell at each volume. Neither includes the change of frequency that the phonons' own amplitudes bring.

Polymorph F1's values are those of ordering F1-1 (P-1, 26 atoms) alone. It stands for 100% of the weight at 300 K, which is its own and that of any other orderings that weren't calculated and are assigned to it. It is periodic, so disorder among the sites isn't included.

### Polymorph F1

The ordering (P-1, 26 atoms) was taken from DFT and relaxed again in the learned potential, since phonons need a structure at rest in the forces that are used. Its volume went from 11.095 to 11.125 Å³ per atom, a change of 0.3%, and the furthest that an atom moved within the cell was 0.033 Å. The conventional cell is then a = 4.951, b = 6.286 and c = 9.314 Å, with α = 92.8°, β = 90.7° and γ = 92.4°.

The force constants come from moving each of the 26 atoms of the primitive cell by ±0.02 Å along three axes, in a supercell of 3458 atoms whose shortest repeat is 35.9 Å. On a mesh of 12×10×6 wave vectors, which avoids Γ, the frequencies reach 36.17 THz and average 14.32 THz. The lowest is 0.44 THz, so none is imaginary.

The mesh's modes are spread as follows, per atom of the crystal. Each mode is divided among the elements by their shares of its kinetic energy.

| Frequency (THz) | All | O | P | Ca | Cu |
| --- | --- | --- | --- | --- | --- |
| 0.00 to 1.21 | 0.0047 | 0.0016 | 0.0008 | 0.0003 | 0.0021 |
| 1.21 to 2.41 | 0.0656 | 0.0173 | 0.0068 | 0.0057 | 0.0359 |
| 2.41 to 3.62 | 0.1634 | 0.0463 | 0.0140 | 0.0208 | 0.0822 |
| 3.62 to 4.82 | 0.2034 | 0.0524 | 0.0161 | 0.0090 | 0.1260 |
| 4.82 to 6.03 | 0.2476 | 0.1016 | 0.0271 | 0.0179 | 0.1010 |
| 6.03 to 7.23 | 0.2296 | 0.1270 | 0.0237 | 0.0128 | 0.0661 |
| 7.23 to 8.44 | 0.2483 | 0.1510 | 0.0266 | 0.0140 | 0.0567 |
| 8.44 to 9.65 | 0.1655 | 0.0954 | 0.0174 | 0.0152 | 0.0375 |
| 9.65 to 10.85 | 0.1146 | 0.0670 | 0.0143 | 0.0092 | 0.0241 |
| 10.85 to 12.06 | 0.1488 | 0.1030 | 0.0180 | 0.0068 | 0.0210 |
| 12.06 to 13.26 | 0.1399 | 0.1230 | 0.0088 | 0.0012 | 0.0069 |
| 13.26 to 14.47 | 0.0378 | 0.0343 | 0.0019 | 0.0001 | 0.0015 |
| 14.47 to 15.68 | 0.0113 | 0.0104 | 0.0007 | 0.0001 | 0.0001 |
| 15.68 to 16.88 | 0.1601 | 0.1332 | 0.0225 | 0.0011 | 0.0033 |
| 16.88 to 18.09 | 0.1537 | 0.1198 | 0.0300 | 0.0004 | 0.0035 |
| 18.09 to 19.29 | 0.1684 | 0.1341 | 0.0290 | 0.0003 | 0.0050 |
| 19.29 to 20.50 | 0.1218 | 0.1051 | 0.0132 | 0.0004 | 0.0030 |
| 26.53 to 27.73 | 0.0385 | 0.0271 | 0.0113 | 0.0000 | 0.0001 |
| 27.73 to 28.94 | 0.1165 | 0.0998 | 0.0164 | 0.0000 | 0.0003 |
| 28.94 to 30.14 | 0.1557 | 0.1143 | 0.0411 | 0.0000 | 0.0003 |
| 30.14 to 31.35 | 0.0740 | 0.0472 | 0.0267 | 0.0000 | 0.0001 |
| 31.35 to 32.56 | 0.0768 | 0.0471 | 0.0296 | 0.0000 | 0.0001 |
| 32.56 to 33.76 | 0.0317 | 0.0184 | 0.0133 | 0.0000 | 0.0000 |
| 33.76 to 34.97 | 0.0750 | 0.0430 | 0.0319 | 0.0000 | 0.0001 |
| 34.97 to 36.17 | 0.0472 | 0.0267 | 0.0205 | 0.0000 | 0.0000 |

#### Heat capacity and entropy

With x = hν/kT, a mode adds k·x²eˣ/(eˣ − 1)² to the heat capacity, k[x/(eˣ − 1) − ln(1 − e⁻ˣ)] to the entropy, and hν/2 + kT ln(1 − e⁻ˣ) to the free energy. These are averaged over the mesh, and given per atom. The mean square frequency is 300.32 THz², which corresponds to a Debye temperature of (h/k)·√(5⟨ν²⟩/3) = 1074 K.

| T (K) | Free energy (meV) | Energy (meV) | Entropy (k) | Cv (k) | Cv (J/(g K)) |
| --- | --- | --- | --- | --- | --- |
| 0 | 88.83 | 88.83 | 0.0000 | 0.0000 | 0.0000 |
| 30 | 88.82 | 88.88 | 0.0256 | 0.0800 | 0.0235 |
| 40 | 88.78 | 88.99 | 0.0596 | 0.1635 | 0.0479 |
| 50 | 88.71 | 89.17 | 0.1065 | 0.2632 | 0.0771 |
| 75 | 88.32 | 90.03 | 0.2643 | 0.5343 | 0.1566 |
| 100 | 87.55 | 91.46 | 0.4538 | 0.7908 | 0.2317 |
| 125 | 86.35 | 93.41 | 0.6551 | 1.0165 | 0.2979 |
| 150 | 84.72 | 95.82 | 0.8582 | 1.2131 | 0.3555 |
| 200 | 80.17 | 101.77 | 1.2534 | 1.5363 | 0.4502 |
| 250 | 73.96 | 108.96 | 1.6246 | 1.7903 | 0.5246 |
| 300 | 66.21 | 117.13 | 1.9696 | 1.9934 | 0.5841 |
| 350 | 57.02 | 126.08 | 2.2896 | 2.1567 | 0.6320 |
| 400 | 46.51 | 135.67 | 2.5865 | 2.2885 | 0.6706 |
| 450 | 34.76 | 145.76 | 2.8625 | 2.3950 | 0.7018 |
| 500 | 21.87 | 156.28 | 3.1194 | 2.4815 | 0.7272 |
| 600 | −7.06 | 178.25 | 3.5840 | 2.6103 | 0.7649 |
| 700 | −39.74 | 201.15 | 3.9934 | 2.6987 | 0.7908 |
| 800 | −75.76 | 224.69 | 4.3581 | 2.7611 | 0.8091 |
| 900 | −114.75 | 248.69 | 4.6861 | 2.8066 | 0.8225 |
| 1000 | −156.43 | 273.02 | 4.9836 | 2.8405 | 0.8324 |

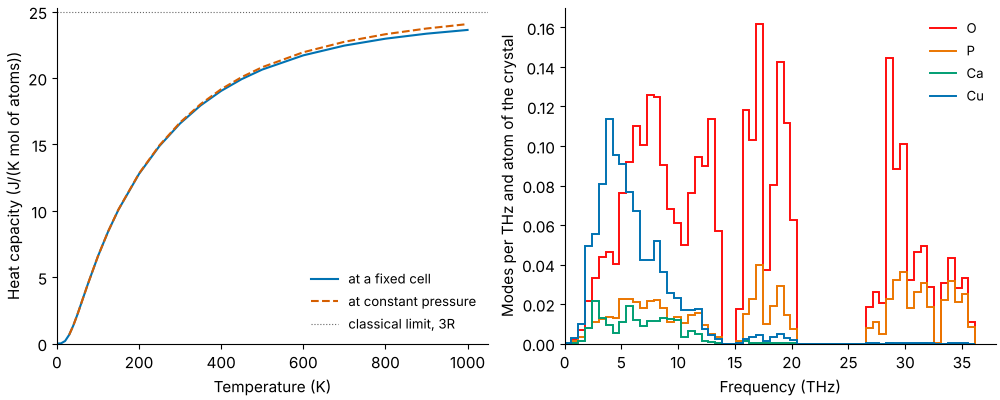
The lattice's heat capacity in F1 (left), and the density of the phonons from which it comes, divided among the elements by their shares of each mode's kinetic energy (right).

#### Stiffness

The cell was strained by ±0.6% in each of the six Voigt directions, with shears as engineering strains, and its atoms were relaxed each time. x, y and z are the Cartesian axes in which the conventional cell's unit vectors are a = (1.000, 0.000, 0.000), b = (−0.041, 0.999, 0.000), c = (−0.012, −0.050, 0.999). Stresses are in GPa, and positive in tension.

| Strain | xx | yy | zz | yz | xz | xy | Energy (meV/atom) | Largest shift (Å) |
| --- | --- | --- | --- | --- | --- | --- | --- | --- |
| +xx | 0.925 | 0.352 | 0.489 | −0.036 | 0.003 | −0.004 | 0.193 | 0.016 |
| −xx | −0.949 | −0.364 | −0.502 | 0.035 | 0.002 | 0.006 | 0.197 | 0.016 |
| +yy | 0.355 | 1.297 | 0.452 | 0.009 | 0.053 | −0.053 | 0.277 | 0.009 |
| −yy | −0.360 | −1.416 | −0.466 | −0.005 | −0.055 | 0.061 | 0.294 | 0.009 |
| +zz | 0.487 | 0.455 | 1.167 | 0.022 | 0.024 | −0.004 | 0.244 | 0.017 |
| −zz | −0.504 | −0.463 | −1.202 | −0.024 | −0.026 | 0.005 | 0.249 | 0.017 |
| +yz | −0.037 | 0.007 | 0.022 | 0.326 | −0.007 | 0.004 | 0.071 | 0.011 |
| −yz | 0.035 | −0.008 | −0.024 | −0.329 | 0.008 | −0.004 | 0.071 | 0.011 |
| +xz | −0.001 | 0.054 | 0.022 | −0.008 | 0.410 | 0.000 | 0.088 | 0.007 |
| −xz | −0.004 | −0.053 | −0.028 | 0.008 | −0.410 | 0.000 | 0.088 | 0.007 |
| +xy | −0.005 | −0.056 | −0.005 | 0.004 | 0.000 | 0.225 | 0.050 | 0.005 |
| −xy | 0.005 | 0.058 | 0.004 | −0.005 | 0.000 | −0.226 | 0.050 | 0.005 |

Each column of the stiffness is the difference between two such stresses over 0.012. So C₁₁ = (0.925 − (−0.949))/0.012 = 156.1 GPa. Making the matrix symmetric and giving it the relaxed structure's symmetry changes no entry by more than 0.1 GPa.

| C (GPa) | xx | yy | zz | yz | xz | xy |
| --- | --- | --- | --- | --- | --- | --- |
| xx | 156.1 | 59.6 | 82.6 | −5.9 | 0.1 | −0.8 |
| yy | 59.6 | 226.1 | 76.5 | 1.3 | 8.9 | −9.5 |
| zz | 82.6 | 76.5 | 197.4 | 3.8 | 4.2 | −0.8 |
| yz | −5.9 | 1.3 | 3.8 | 54.6 | −1.3 | 0.7 |
| xz | 0.1 | 8.9 | 4.2 | −1.3 | 68.3 | 0.0 |
| xy | −0.8 | −9.5 | −0.8 | 0.7 | 0.0 | 37.6 |

Its least eigenvalue is 37.0 GPa, so it resists every strain. Its inverse is the compliance S, and one over the sum of S's upper left nine entries is the static bulk modulus under even pressure, 109.8 GPa.

#### Grüneisen parameters

The force constants were calculated again in each of the twelve strained cells. A mode with eigenvector e and angular frequency ω then has γᵢ = −⟨e|∂D/∂εᵢ|e⟩/(2ω²) = −∂ln ω/∂εᵢ, where D is the dynamical matrix, and its volume parameter is the mean of γ along x, y and z. The optical modes at Γ are these. Modes within 0.005 THz share their mean. No separate long-range electric term is added to the phonons, so the splitting of longitudinal from transverse optical modes is missing at Γ and rough near it.

| Mode | THz | Mostly | γ xx | γ yy | γ zz | γ volume |
| --- | --- | --- | --- | --- | --- | --- |
| 4 | 2.36 | Cu 68% | 0.76 | −0.55 | −2.06 | −0.62 |
| 5 | 2.72 | Cu 47% | 0.90 | −0.65 | 0.63 | 0.29 |
| 6 | 3.21 | Cu 65% | 0.46 | −0.34 | 0.36 | 0.16 |
| 7 | 3.62 | Cu 55% | 0.17 | −0.07 | 0.77 | 0.29 |
| 8 | 3.89 | Cu 73% | 1.05 | −0.22 | 0.12 | 0.32 |
| 9 | 3.93 | Cu 50% | 0.20 | 0.09 | −0.22 | 0.02 |
| 10 | 4.15 | Cu 72% | 2.92 | −0.37 | 1.66 | 1.40 |
| 11 | 4.33 | Cu 53% | 0.07 | 0.15 | 0.20 | 0.14 |
| 12 | 4.72 | Cu 45% | 0.49 | 0.38 | 0.22 | 0.37 |
| 13 | 4.85 | Cu 57% | 0.09 | 1.46 | −0.12 | 0.48 |
| 14 | 5.03 | Cu 64% | 0.13 | 1.05 | 0.06 | 0.42 |
| 15 | 5.24 | O 48% | 0.88 | 0.77 | 0.88 | 0.84 |
| 16 | 5.59 | O 45% | 1.72 | −0.37 | 1.08 | 0.81 |
| 17 | 5.62 | Ca 33% | 1.57 | 0.50 | 1.29 | 1.12 |
| 18 | 5.90 | O 43% | 0.67 | 0.64 | 0.40 | 0.57 |
| 19 | 5.92 | O 57% | 2.27 | 0.59 | 1.10 | 1.32 |
| 20 | 6.42 | O 65% | 2.47 | 0.28 | 0.86 | 1.20 |
| 21 | 6.63 | O 55% | −0.26 | 0.42 | 1.38 | 0.51 |
| 22 | 6.88 | O 66% | 0.62 | 0.07 | 0.81 | 0.50 |
| 23 | 6.96 | O 72% | 0.47 | −0.01 | 0.93 | 0.46 |
| 24 | 7.11 | O 64% | 0.61 | 1.33 | 0.51 | 0.82 |
| 25 | 7.51 | O 75% | 1.22 | 0.56 | 0.41 | 0.73 |
| 26 | 7.68 | O 51% | 2.14 | 1.08 | 2.20 | 1.81 |
| 27 | 7.71 | O 60% | 0.47 | 1.36 | 1.76 | 1.20 |
| 28 | 7.88 | O 69% | 0.61 | 0.25 | 1.58 | 0.81 |
| 29 | 8.04 | O 56% | 0.84 | 0.72 | 1.92 | 1.16 |
| 30 | 8.27 | Ca 41% | 1.06 | 1.44 | 1.21 | 1.24 |
| 31 | 8.52 | O 69% | 1.33 | 1.34 | 1.51 | 1.40 |
| 32 | 8.64 | O 48% | 1.68 | 1.43 | 1.62 | 1.57 |
| 33 | 8.81 | O 59% | 1.33 | 0.61 | 1.69 | 1.21 |
| 34 | 9.71 | O 38% | 1.33 | 1.12 | 1.69 | 1.38 |
| 35 | 9.74 | O 72% | 1.15 | 1.69 | 1.33 | 1.39 |
| 36 | 10.13 | O 56% | 1.17 | 0.97 | 1.46 | 1.20 |
| 37 | 10.79 | O 72% | 1.26 | 2.05 | 0.88 | 1.39 |
| 38 | 10.99 | O 54% | 1.38 | 2.78 | 1.31 | 1.82 |
| 39 | 11.46 | O 72% | 0.96 | 2.95 | 0.51 | 1.47 |
| 40 | 11.74 | O 71% | 0.66 | 4.45 | 0.36 | 1.82 |
| 41 | 12.01 | O 64% | 1.21 | 2.69 | 0.81 | 1.57 |
| 42 | 12.39 | O 82% | 0.78 | 1.98 | 0.73 | 1.16 |
| 43 | 12.48 | O 77% | 0.78 | 0.49 | 1.10 | 0.79 |
| 44 | 12.61 | O 92% | 0.54 | 0.23 | 0.79 | 0.52 |
| 45 | 12.94 | O 97% | 0.12 | 0.44 | 0.53 | 0.37 |
| 46 | 13.38 | O 94% | 0.35 | 0.18 | 0.88 | 0.47 |
| 47 | 15.22 | O 99% | 0.71 | 0.61 | 1.22 | 0.85 |
| 48 | 16.08 | O 84% | 0.39 | 0.56 | 0.67 | 0.54 |
| 49 | 16.10 | O 79% | 0.39 | 0.50 | 0.69 | 0.53 |
| 50 | 16.53 | O 76% | 0.23 | 0.28 | 0.49 | 0.34 |
| 51 | 16.77 | O 74% | 0.26 | −0.07 | 0.99 | 0.39 |
| 52 | 17.07 | O 80% | 0.41 | 0.43 | 0.77 | 0.54 |
| 53 | 17.35 | O 84% | 0.46 | 0.09 | 0.84 | 0.46 |
| 54 | 17.46 | O 73% | 0.18 | 0.21 | 0.39 | 0.26 |
| 55 | 17.92 | O 78% | 0.18 | 0.64 | 0.42 | 0.41 |
| 56 | 18.04 | O 73% | 0.15 | 0.77 | 0.41 | 0.44 |
| 57 | 18.67 | O 78% | 0.45 | 0.24 | 0.47 | 0.39 |
| 58 | 18.81 | O 79% | 0.59 | 1.11 | 0.22 | 0.64 |
| 59 | 19.26 | O 83% | 0.53 | 0.04 | 0.97 | 0.51 |
| 60 | 19.37 | O 89% | 0.62 | 0.55 | 0.77 | 0.64 |
| 61 | 20.02 | O 86% | 0.65 | 0.55 | 0.70 | 0.63 |
| 62 | 20.02 | O 88% | 0.65 | 0.55 | 0.70 | 0.63 |
| 63 | 27.18 | O 71% | 0.31 | 0.80 | 0.82 | 0.65 |
| 64 | 28.26 | O 80% | 0.62 | 0.58 | 0.45 | 0.55 |
| 65 | 28.29 | O 81% | 0.71 | 0.50 | 0.41 | 0.54 |
| 66 | 28.57 | O 82% | 0.34 | 0.60 | 0.63 | 0.52 |
| 67 | 28.92 | O 71% | 0.69 | 0.67 | 0.65 | 0.67 |
| 68 | 29.24 | O 67% | 0.71 | 0.60 | 0.71 | 0.67 |
| 69 | 29.48 | O 83% | 0.37 | 0.46 | 0.34 | 0.39 |
| 70 | 29.50 | O 80% | 0.38 | 0.53 | 0.43 | 0.45 |
| 71 | 29.89 | O 69% | 0.43 | 0.78 | 0.65 | 0.62 |
| 72 | 30.96 | O 64% | 0.43 | 0.77 | 0.55 | 0.58 |
| 73 | 31.19 | O 63% | 0.39 | 0.78 | 0.49 | 0.55 |
| 74 | 31.56 | O 65% | 0.33 | 0.61 | 0.54 | 0.50 |
| 75 | 33.35 | O 58% | 0.22 | 0.41 | 0.53 | 0.39 |
| 76 | 33.58 | O 58% | 0.18 | 0.43 | 0.39 | 0.34 |
| 77 | 34.35 | O 57% | 0.24 | 0.40 | 0.13 | 0.26 |
| 78 | 36.19 | O 56% | 0.30 | 0.43 | 0.30 | 0.34 |

Over the whole mesh, with the branches numbered by frequency at each wave vector:

| Branch | Range (THz) | Mean γ | Its standard deviation | Heat capacity at 300 K (k) | Mostly |
| --- | --- | --- | --- | --- | --- |
| 1 | 0.44 to 2.42 | 0.01 | 0.45 | 0.991 | Cu 57% |
| 2 | 0.57 to 2.75 | 0.23 | 0.69 | 0.989 | Cu 45% |
| 3 | 0.92 to 3.27 | 0.51 | 0.59 | 0.985 | Cu 51% |
| 4 | 2.24 to 3.53 | 0.33 | 0.53 | 0.982 | Cu 48% |
| 5 | 2.59 to 3.66 | 0.47 | 0.44 | 0.978 | Cu 49% |
| 6 | 2.87 to 3.89 | 0.64 | 0.35 | 0.975 | Cu 56% |
| 7 | 3.30 to 4.13 | 0.63 | 0.29 | 0.971 | Cu 61% |
| 8 | 3.62 to 4.33 | 0.53 | 0.25 | 0.968 | Cu 63% |
| 9 | 3.85 to 4.51 | 0.55 | 0.29 | 0.965 | Cu 66% |
| 10 | 3.95 to 4.64 | 0.68 | 0.38 | 0.961 | Cu 68% |
| 11 | 4.16 to 4.99 | 0.67 | 0.32 | 0.956 | Cu 56% |
| 12 | 4.47 to 5.15 | 0.72 | 0.33 | 0.952 | Cu 52% |
| 13 | 4.81 to 5.29 | 0.76 | 0.37 | 0.948 | Cu 47% |
| 14 | 4.89 to 5.49 | 0.68 | 0.30 | 0.944 | Cu 43% |
| 15 | 5.18 to 5.77 | 0.72 | 0.33 | 0.939 | O 41% |
| 16 | 5.33 to 5.94 | 0.75 | 0.37 | 0.936 | O 44% |
| 17 | 5.51 to 6.13 | 0.81 | 0.38 | 0.932 | O 44% |
| 18 | 5.71 to 6.27 | 0.81 | 0.37 | 0.928 | O 45% |
| 19 | 5.85 to 6.38 | 0.87 | 0.37 | 0.923 | O 51% |
| 20 | 6.12 to 6.68 | 0.85 | 0.35 | 0.918 | O 55% |
| 21 | 6.27 to 6.89 | 0.93 | 0.33 | 0.914 | O 54% |
| 22 | 6.46 to 7.10 | 1.06 | 0.30 | 0.909 | O 55% |
| 23 | 6.63 to 7.28 | 1.05 | 0.33 | 0.904 | O 60% |
| 24 | 6.90 to 7.46 | 1.08 | 0.28 | 0.897 | O 62% |
| 25 | 7.16 to 7.65 | 1.13 | 0.24 | 0.891 | O 63% |
| 26 | 7.34 to 7.77 | 1.11 | 0.26 | 0.886 | O 61% |
| 27 | 7.40 to 7.96 | 1.15 | 0.24 | 0.881 | O 63% |
| 28 | 7.68 to 8.13 | 1.18 | 0.21 | 0.876 | O 60% |
| 29 | 7.90 to 8.33 | 1.20 | 0.22 | 0.871 | O 61% |
| 30 | 8.05 to 8.47 | 1.18 | 0.20 | 0.866 | O 58% |
| 31 | 8.28 to 8.84 | 1.28 | 0.16 | 0.859 | O 55% |
| 32 | 8.48 to 9.07 | 1.39 | 0.17 | 0.851 | O 57% |
| 33 | 8.71 to 9.23 | 1.42 | 0.15 | 0.844 | O 60% |
| 34 | 9.05 to 9.71 | 1.46 | 0.15 | 0.835 | O 60% |
| 35 | 9.22 to 10.40 | 1.51 | 0.17 | 0.822 | O 53% |
| 36 | 9.51 to 10.49 | 1.46 | 0.21 | 0.812 | O 57% |
| 37 | 9.88 to 10.93 | 1.49 | 0.30 | 0.798 | O 59% |
| 38 | 10.20 to 11.23 | 1.54 | 0.25 | 0.784 | O 62% |
| 39 | 10.72 to 11.63 | 1.46 | 0.30 | 0.771 | O 70% |
| 40 | 11.16 to 11.76 | 1.32 | 0.22 | 0.760 | O 70% |
| 41 | 11.45 to 12.15 | 1.42 | 0.21 | 0.752 | O 69% |
| 42 | 11.82 to 12.38 | 1.23 | 0.11 | 0.739 | O 76% |
| 43 | 12.37 to 12.72 | 0.51 | 0.12 | 0.722 | O 89% |
| 44 | 12.55 to 12.94 | 0.51 | 0.11 | 0.716 | O 89% |
| 45 | 12.83 to 13.34 | 0.34 | 0.05 | 0.703 | O 94% |
| 46 | 13.20 to 13.72 | 0.45 | 0.05 | 0.691 | O 91% |
| 47 | 15.25 to 16.00 | 0.67 | 0.13 | 0.605 | O 89% |
| 48 | 15.76 to 16.32 | 0.63 | 0.12 | 0.592 | O 85% |
| 49 | 16.10 to 16.53 | 0.67 | 0.13 | 0.584 | O 86% |
| 50 | 16.49 to 16.91 | 0.39 | 0.11 | 0.571 | O 77% |
| 51 | 16.71 to 17.08 | 0.40 | 0.10 | 0.563 | O 78% |
| 52 | 16.95 to 17.16 | 0.46 | 0.13 | 0.556 | O 80% |
| 53 | 17.15 to 17.48 | 0.31 | 0.06 | 0.547 | O 77% |
| 54 | 17.22 to 17.61 | 0.34 | 0.07 | 0.543 | O 78% |
| 55 | 17.88 to 18.22 | 0.49 | 0.06 | 0.520 | O 76% |
| 56 | 18.05 to 18.71 | 0.53 | 0.05 | 0.509 | O 79% |
| 57 | 18.67 to 18.90 | 0.51 | 0.06 | 0.496 | O 79% |
| 58 | 18.80 to 19.10 | 0.58 | 0.04 | 0.490 | O 80% |
| 59 | 18.99 to 19.45 | 0.63 | 0.07 | 0.481 | O 83% |
| 60 | 19.31 to 19.82 | 0.61 | 0.03 | 0.469 | O 87% |
| 61 | 19.66 to 20.04 | 0.61 | 0.04 | 0.460 | O 86% |
| 62 | 19.82 to 20.31 | 0.62 | 0.03 | 0.451 | O 86% |
| 63 | 27.05 to 27.49 | 0.68 | 0.02 | 0.251 | O 70% |
| 64 | 28.22 to 28.50 | 0.57 | 0.02 | 0.225 | O 82% |
| 65 | 28.32 to 28.68 | 0.56 | 0.01 | 0.222 | O 86% |
| 66 | 28.52 to 28.74 | 0.54 | 0.02 | 0.220 | O 89% |
| 67 | 28.92 to 29.48 | 0.64 | 0.02 | 0.209 | O 67% |
| 68 | 29.24 to 29.64 | 0.53 | 0.06 | 0.203 | O 78% |
| 69 | 29.44 to 29.96 | 0.52 | 0.05 | 0.199 | O 78% |
| 70 | 29.54 to 30.30 | 0.54 | 0.06 | 0.194 | O 71% |
| 71 | 29.89 to 30.94 | 0.56 | 0.04 | 0.185 | O 63% |
| 72 | 30.88 to 31.55 | 0.57 | 0.02 | 0.173 | O 64% |
| 73 | 31.19 to 32.29 | 0.51 | 0.02 | 0.164 | O 61% |
| 74 | 31.51 to 32.56 | 0.51 | 0.02 | 0.158 | O 61% |
| 75 | 33.37 to 34.12 | 0.37 | 0.01 | 0.134 | O 58% |
| 76 | 33.58 to 34.31 | 0.37 | 0.02 | 0.130 | O 58% |
| 77 | 34.37 to 35.75 | 0.27 | 0.04 | 0.119 | O 57% |
| 78 | 34.98 to 36.17 | 0.29 | 0.04 | 0.112 | O 57% |

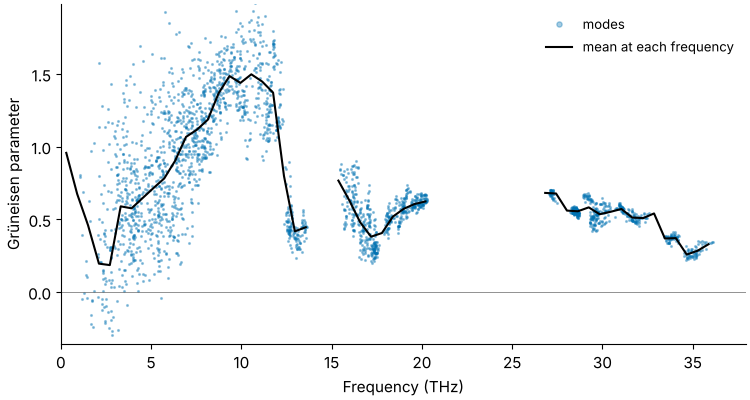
The volume Grüneisen parameters of 2,500 modes of F1 picked at random from the mesh, of which 20 lie outside the plot. A positive one softens as the crystal swells. Modes with a negative one hold 2.7% of the heat capacity at 300 K.

#### Expansion to first order

Warming at a fixed cell builds up a thermal pressure, positive in compression, whose slope with temperature is Σ c·γᵢ/V over the modes, where c is a mode's heat capacity. Letting the cell yield turns that into α = S·Σ c·γ/V. At 300 K, Cv = 1.9934 k per atom and V = 11.125 Å³ per atom, so Cv/V = 2.4738 MPa/K.

| Direction | γ, weighted by heat capacity | Thermal pressure's slope (MPa/K) | α (10⁻⁶/K) |
| --- | --- | --- | --- |
| xx | 0.772 | 1.909 | 7.89 |
| yy | 0.887 | 2.193 | 6.06 |
| zz | 0.789 | 1.952 | 4.14 |
| yz | 0.095 | 0.234 | 4.75 |
| xz | 0.022 | 0.054 | −0.18 |
| xy | −0.076 | −0.189 | −3.33 |

The first three add up to a volume coefficient of 18.1×10⁻⁶/K, and the shears are engineering strains. The tensor's principal values are 2.4, 6.4, 9.3×10⁻⁶/K. Zero-point motion alone swells the static cell by 0.74% in volume. The heat capacity at constant pressure adds T·V·α·C·α, which is 0.0092 k per atom at 300 K.

| T (K) | γ = αBV/Cv | α along a (10⁻⁶/K) | along b | along c | α volume | Volume over the static one (%) | Cp (J/(K mol of atoms)) |
| --- | --- | --- | --- | --- | --- | --- | --- |
| 30 | 0.435 | 0.45 | 0.15 | −0.22 | 0.39 | 0.740 | 0.665 |
| 40 | 0.501 | 0.90 | 0.30 | −0.30 | 0.93 | 0.741 | 1.360 |
| 50 | 0.566 | 1.43 | 0.53 | −0.31 | 1.68 | 0.742 | 2.188 |
| 75 | 0.692 | 2.81 | 1.33 | −0.01 | 4.18 | 0.749 | 4.444 |
| 100 | 0.766 | 4.01 | 2.24 | 0.54 | 6.85 | 0.763 | 6.579 |
| 125 | 0.804 | 4.95 | 3.08 | 1.13 | 9.23 | 0.783 | 8.461 |
| 150 | 0.820 | 5.68 | 3.79 | 1.69 | 11.24 | 0.809 | 10.102 |
| 200 | 0.824 | 6.71 | 4.88 | 2.64 | 14.31 | 0.873 | 12.806 |
| 250 | 0.815 | 7.40 | 5.64 | 3.36 | 16.48 | 0.951 | 14.939 |
| 300 | 0.803 | 7.89 | 6.20 | 3.91 | 18.09 | 1.037 | 16.650 |
| 350 | 0.792 | 8.25 | 6.63 | 4.33 | 19.31 | 1.131 | 18.034 |
| 400 | 0.783 | 8.53 | 6.97 | 4.65 | 20.25 | 1.230 | 19.155 |
| 450 | 0.776 | 8.75 | 7.24 | 4.91 | 20.99 | 1.333 | 20.067 |
| 500 | 0.770 | 8.92 | 7.45 | 5.11 | 21.57 | 1.440 | 20.812 |
| 600 | 0.760 | 9.16 | 7.77 | 5.40 | 22.43 | 1.660 | 21.936 |
| 700 | 0.754 | 9.33 | 7.98 | 5.59 | 23.00 | 1.887 | 22.723 |
| 800 | 0.750 | 9.44 | 8.13 | 5.73 | 23.40 | 2.119 | 23.295 |
| 900 | 0.747 | 9.53 | 8.24 | 5.82 | 23.69 | 2.355 | 23.724 |
| 1000 | 0.745 | 9.59 | 8.32 | 5.89 | 23.90 | 2.593 | 24.057 |

Under 30 K the mesh is too coarse for the few modes that count.

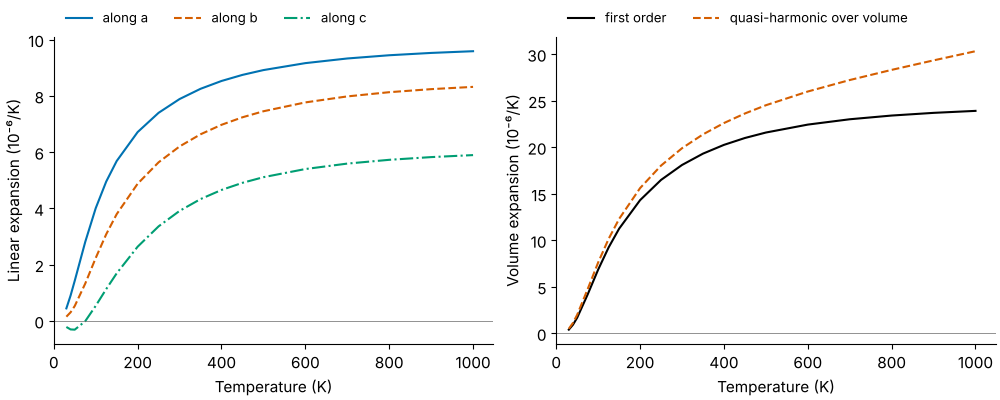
The coefficients of thermal expansion of F1, along the conventional cell's axes to first order (left) and of its volume (right). The quasi-harmonic curve ends where its least free energy leaves the volumes in the fit, or at 1,000 K.

#### The quasi-harmonic approximation over volume

At each of these volumes the cell's shape and the atoms were relaxed in the static potential, and the phonons were calculated again. Energies are in meV per atom, the static one being measured from the static minimum.

| Change (%) | Volume (Å³/atom) | Static energy | Static pressure (GPa) | Lowest mode (THz) | Mean (THz) | Phonons' free energy at 0 K | 300 K | 600 K | 900 K | In the fit |
| --- | --- | --- | --- | --- | --- | --- | --- | --- | --- | --- |
| −3.5 | 10.736 | 4.95 | 4.194 | 0.44 | 14.646 | 90.85 | 68.97 | −2.68 | −108.56 | yes |
| −2.0 | 10.903 | 1.58 | 2.307 | 0.44 | 14.505 | 89.98 | 67.80 | −4.52 | −111.16 | yes |
| −1.0 | 11.014 | 0.39 | 1.126 | 0.44 | 14.411 | 89.40 | 67.00 | −5.79 | −112.95 | yes |
| 0.0 | 11.125 | 0.00 | 0.000 | 0.44 | 14.320 | 88.83 | 66.21 | −7.06 | −114.75 | yes |
| 1.0 | 11.236 | 0.38 | −1.072 | 0.45 | 14.229 | 88.27 | 65.42 | −8.32 | −116.55 | yes |
| 2.0 | 11.348 | 1.48 | −2.094 | 0.43 | 14.141 | 87.72 | 64.63 | −9.60 | −118.36 | yes |
| 3.5 | 11.514 | 4.42 | −3.533 | 0.44 | 14.007 | 86.89 | 63.40 | −11.61 | −121.23 | yes |
| 5.0 | 11.681 | 8.80 | −4.862 | 0.43 | 13.875 | 86.07 | 62.15 | −13.67 | −124.18 | yes |
| 7.0 | 11.904 | 16.69 | −6.473 | 0.43 | 13.707 | 85.03 | 60.52 | −16.39 | −128.08 | yes |
| 9.5 | 12.182 | 29.50 | −8.242 | 0.42 | 13.503 | 83.77 | 58.42 | −19.95 | −133.23 | yes |

The static energy is fitted by a third-order Birch–Murnaghan curve, which gives the calculated pressures within 0.03 GPa, and the phonons' free energy by a parabola, which misses it at 300 K by at most 0.018 meV per atom. Their sum F is least at the equilibrium volume. There B = V·∂²F/∂V², α = (∂s/∂V)/B with s the entropy, and Cp = Cv + T·V·B·α².

| T (K) | Volume (Å³/atom) | B (GPa) | α volume (10⁻⁶/K) | The same to first order | Cp (J/(K mol of atoms)) |
| --- | --- | --- | --- | --- | --- |
| 0 | 11.2079 | 107.6 | 0.0 | 0.0 | 0.000 |
| 50 | 11.2079 | 107.6 | 2.0 | 1.7 | 2.210 |
| 75 | 11.2090 | 107.4 | 4.8 | 4.2 | 4.489 |
| 100 | 11.2108 | 107.2 | 7.6 | 6.8 | 6.638 |
| 125 | 11.2133 | 106.9 | 10.2 | 9.2 | 8.526 |
| 150 | 11.2162 | 106.6 | 12.3 | 11.2 | 10.169 |
| 200 | 11.2242 | 105.9 | 15.6 | 14.3 | 12.876 |
| 250 | 11.2336 | 105.2 | 18.0 | 16.5 | 15.010 |
| 300 | 11.2444 | 104.4 | 19.9 | 18.1 | 16.723 |
| 350 | 11.2560 | 103.6 | 21.4 | 19.3 | 18.109 |
| 400 | 11.2683 | 102.8 | 22.6 | 20.2 | 19.233 |
| 450 | 11.2813 | 102.0 | 23.6 | 21.0 | 20.148 |
| 500 | 11.2950 | 101.2 | 24.5 | 21.6 | 20.897 |
| 600 | 11.3236 | 99.5 | 26.0 | 22.4 | 22.032 |
| 700 | 11.3540 | 97.8 | 27.2 | 23.0 | 22.834 |
| 800 | 11.3854 | 96.0 | 28.3 | 23.4 | 23.425 |
| 900 | 11.4183 | 94.2 | 29.3 | 23.7 | 23.878 |
| 1000 | 11.4523 | 92.4 | 30.3 | 23.9 | 24.241 |

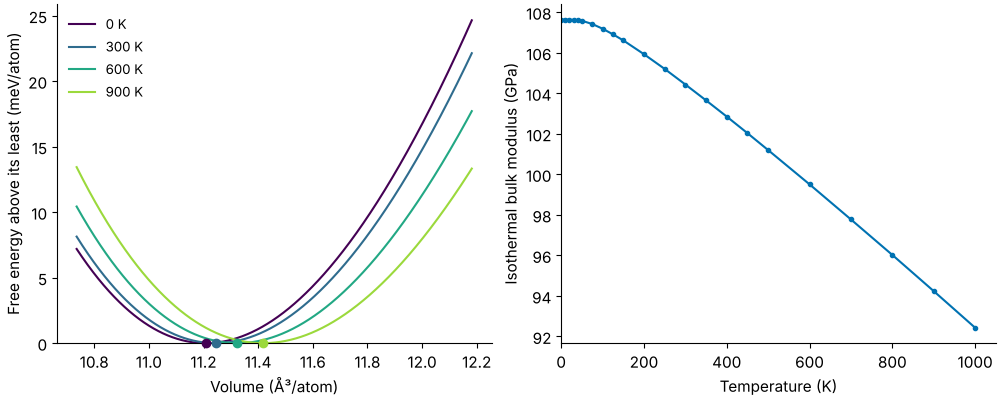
The fitted quasi-harmonic free energy of F1 against volume, each curve measured from its own lowest value, with a dot on each minimum that lies inside the range (left). The bulk modulus is the curvature at the minimum (right).

#### Error bars

The first-order calculation was repeated with a supercell of 1456 atoms, a mesh of 8×6×4 and strains of ±1.0%. Its lowest mode is 0.68 THz. At 300 K the two runs give the following.

| Run | α along a (10⁻⁶/K) | along b | along c | α volume | γ = αBV/Cv | Static B (GPa) | Cp (J/(K mol of atoms)) | Entropy (J/(K mol of atoms)) |
| --- | --- | --- | --- | --- | --- | --- | --- | --- |
| Main | 7.89 | 6.20 | 3.91 | 18.09 | 0.80 | 109.85 | 16.65 | 16.38 |
| Repeated | 7.79 | 6.20 | 4.08 | 18.16 | 0.81 | 109.87 | 16.65 | 16.38 |

The fit over volume was repeated without an outer volume.

| Fit | B (GPa) | α volume (10⁻⁶/K) |
| --- | --- | --- |
| All volumes | 104.43 | 19.89 |
| Without the smallest | 104.68 | 19.80 |
| Without the largest | 104.41 | 19.89 |

| Value | Source | Arithmetic | Change |
| --- | --- | --- | --- |
| Volume expansion, first order (10⁻⁶/K) | supercell, mesh and strain | 18.16 − 18.09 | 0.07 |
| Volume expansion, first order (10⁻⁶/K) | the two theories | 19.89 − 18.09 | 1.80 |
| Volume expansion, quasi-harmonic over volume (10⁻⁶/K) | the two theories | 18.09 − 19.89 | −1.80 |
| Volume expansion, quasi-harmonic over volume (10⁻⁶/K) | the fit's range | 19.80 − 19.89 | −0.09 |
| Grüneisen parameter, αBV/Cv | supercell, mesh and strain | 0.81 − 0.80 | 0.01 |
| Grüneisen parameter, αBV/Cv | the two theories | 1.80 × 0.0444, which is BV/Cv in 10⁶ K | 0.08 |
| Cp (J/(K mol of atoms)) | supercell, mesh and strain | 16.65 − 16.65 | 0.00 |
| Cp (J/(K mol of atoms)) | the expansion's bar | 2 × 1.80/18.09 × 0.08, which is Cp − Cv | 0.02 |
| Vibrational entropy (J/(K mol of atoms)) | supercell, mesh and strain | 16.38 − 16.38 | 0.00 |
| Static bulk modulus (GPa) | supercell, mesh and strain | 109.87 − 109.85 | 0.02 |
| Bulk modulus, quasi-harmonic over volume (GPa) | the fit's range | 104.68 − 104.43 | 0.25 |

A value's bar is the root of the sum of the squares of its changes, and at least one in the last place that is printed.

### The polymorph's values

| At 300 K | Value | Error bar | The bar covers |
| --- | --- | --- | --- |
| Volume expansion, first order (10⁻⁶/K) | 18.1 | ±1.8 | supercell, mesh and strain; the two theories |
| Volume expansion, quasi-harmonic over volume (10⁻⁶/K) | 19.9 | ±1.8 | the two theories; the fit's range |
| Grüneisen parameter, αBV/Cv | 0.80 | ±0.08 | supercell, mesh and strain; the two theories |
| Cp (J/(K mol of atoms)) | 16.65 | ±0.02 | supercell, mesh and strain; the expansion's bar |
| Vibrational entropy (J/(K mol of atoms)) | 16.38 | ±0.01 | supercell, mesh and strain |
| Static bulk modulus (GPa) | 109.8 | ±0.1 | supercell, mesh and strain |
| Bulk modulus, quasi-harmonic over volume (GPa) | 104.4 | ±0.2 | the fit's range |
| Cp (J/(g K)) | 0.587 | ±0.001 | supercell, mesh and strain; the expansion's bar |
| Debye temperature of the hot limit, from the mean square frequency (K) | 1074 | not calculated | nothing |

The linear expansion of F1 at 300 K, to first order and in 10⁻⁶/K, is:

| Run | Along a | Along b | Along c | Least principal value | Middle | Greatest |
| --- | --- | --- | --- | --- | --- | --- |
| Main | 7.9 | 6.2 | 3.9 | 2.4 | 6.4 | 9.3 |
| Repeated with other settings | 7.8 | 6.2 | 4.1 | 2.7 | 6.4 | 9.1 |

No bar covers anharmonicity beyond the quasi-harmonic level or the functional's error. The potential has no spins, so magnetic order, its heat capacity and its coupling to the lattice are left out. No separate long-range electric term is added to the phonons, so the splitting of longitudinal from transverse optical modes is missing at Γ and rough near it. Values above room temperature assume that the phase survives.

## Inelastic neutron scattering of polymorph F1

The phonons here are calculated in the learned interatomic potential that was used for the structure search.

A neutron that creates a phonon loses that phonon's energy, so the scattering at each momentum transfer Q maps the spectrum. For one mode of angular frequency ω and eigenvector e, the strength is |Σ b·exp(−Q·U·Q/2)·(Q·e)/√m|²·(n + 1)·ħ/(2ω). Σ runs over the primitive cell's N atoms, b is the natural element's coherent scattering length in pymatgen's table, U the atom's mean square displacement, m its mass and n the mode's occupation. The dynamical matrix is taken at Q with the atoms' positions in its phases, so e already holds the phase factor through which the atoms interfere. S(Q, E) is the sum of the strengths in an energy bin, averaged over the directions of Q, and divided by N and by the bin's width. Modes under 0.1 THz are left out.

Polymorph F1's values are those of ordering F1-1 (P-1, 26 atoms) alone. It stands for 100% of the weight at 300 K, which is its own and that of any other orderings that weren't calculated and are assigned to it. It is periodic, so disorder among the sites isn't included.

### Polymorph F1

The phonons are the learned potential's, from a supercell of 3458 atoms. In each of 40 shells of Q, 0.25 1/Å thick, 100 vectors were drawn at random. The table gives S(Q, E) in thousandths of fm² per meV and atom, averaged over ranges of Q in 1/Å. Empty rows are skipped. Below the optical modes the scattering comes from few of the vectors, and is the least sure. Warming fills the low modes, but its thermal factor also weakens every one-phonon line, so the warm spectrum can lie under the cold one at high energies.

| Energy (meV) | 20 K, Q 0 to 2 | 20 K, Q 2 to 4 | 20 K, Q 4 to 6 | 20 K, Q 6 to 8 | 20 K, Q 8 to 10 | 300 K, Q 2 to 10 |
| --- | --- | --- | --- | --- | --- | --- |
| 0.0 to 2.6 | 0.1 | 0.7 | 9.4 | 5.2 | 6.5 | 46.5 |
| 2.6 to 5.2 | 0.2 | 3.5 | 11.6 | 23.7 | 13.6 | 70.2 |
| 5.2 to 7.8 | 0.5 | 6.5 | 17.6 | 30.7 | 66.4 | 102.8 |
| 7.8 to 10.4 | 1.7 | 17.6 | 51.8 | 84.7 | 148.4 | 188.3 |
| 10.4 to 13.0 | 1.6 | 18.2 | 50.5 | 94.7 | 146.7 | 162.9 |
| 13.0 to 15.6 | 2.0 | 21.4 | 54.4 | 97.2 | 153.4 | 148.9 |
| 15.6 to 18.2 | 2.1 | 20.8 | 54.9 | 100.8 | 145.2 | 131.1 |
| 18.2 to 20.7 | 1.4 | 16.7 | 45.4 | 72.2 | 123.2 | 95.4 |
| 20.7 to 23.3 | 1.8 | 19.5 | 53.0 | 90.3 | 138.6 | 103.2 |
| 23.3 to 25.9 | 1.8 | 16.6 | 45.5 | 77.1 | 127.0 | 84.6 |
| 25.9 to 28.5 | 1.9 | 17.4 | 47.5 | 81.9 | 126.1 | 82.4 |
| 28.5 to 31.1 | 1.8 | 14.9 | 40.5 | 68.4 | 100.6 | 64.5 |
| 31.1 to 33.7 | 2.5 | 16.7 | 46.7 | 69.7 | 118.3 | 68.9 |
| 33.7 to 36.3 | 2.0 | 11.3 | 32.1 | 53.6 | 84.9 | 48.5 |
| 36.3 to 38.9 | 1.4 | 8.8 | 25.3 | 44.4 | 66.8 | 37.9 |
| 38.9 to 41.5 | 0.7 | 5.5 | 16.4 | 26.4 | 40.8 | 22.5 |
| 41.5 to 44.1 | 0.7 | 4.5 | 15.5 | 22.7 | 39.9 | 20.5 |
| 44.1 to 46.7 | 0.6 | 5.4 | 16.7 | 22.7 | 40.5 | 20.5 |
| 46.7 to 49.3 | 1.0 | 7.1 | 20.6 | 30.4 | 54.8 | 26.5 |
| 49.3 to 51.9 | 0.8 | 4.8 | 14.0 | 22.8 | 34.8 | 17.8 |
| 51.9 to 54.5 | 1.3 | 8.4 | 20.5 | 40.7 | 56.8 | 28.0 |
| 54.5 to 57.0 | 0.8 | 3.8 | 11.0 | 19.5 | 29.6 | 14.2 |
| 62.2 to 64.8 | 0.1 | 0.8 | 1.9 | 4.0 | 6.4 | 2.9 |
| 64.8 to 67.4 | 0.9 | 5.1 | 16.3 | 27.2 | 45.2 | 20.2 |
| 67.4 to 70.0 | 0.7 | 4.7 | 14.6 | 25.3 | 37.9 | 17.9 |
| 70.0 to 72.6 | 1.2 | 6.5 | 21.9 | 38.0 | 58.8 | 26.8 |
| 72.6 to 75.2 | 0.4 | 2.4 | 7.3 | 11.9 | 20.0 | 8.7 |
| 75.2 to 77.8 | 0.7 | 3.2 | 10.3 | 16.7 | 30.2 | 12.8 |
| 77.8 to 80.4 | 0.9 | 4.5 | 14.8 | 23.8 | 38.7 | 17.7 |
| 80.4 to 83.0 | 1.0 | 4.5 | 13.7 | 23.3 | 41.1 | 17.5 |
| 83.0 to 85.6 | 0.2 | 0.8 | 3.4 | 4.9 | 9.1 | 3.9 |
| 111.5 to 114.1 | 0.2 | 1.9 | 3.6 | 7.8 | 9.5 | 4.8 |
| 116.7 to 119.3 | 1.3 | 4.4 | 10.8 | 24.2 | 33.4 | 15.4 |
| 119.3 to 121.9 | 0.4 | 2.5 | 4.5 | 11.0 | 13.9 | 6.7 |
| 121.9 to 124.5 | 0.6 | 3.8 | 7.8 | 17.2 | 23.7 | 10.9 |
| 124.5 to 127.1 | 0.2 | 1.4 | 2.7 | 5.5 | 7.1 | 3.5 |
| 127.1 to 129.6 | 0.2 | 1.8 | 2.7 | 8.5 | 9.0 | 4.6 |
| 129.6 to 132.2 | 0.2 | 2.0 | 2.9 | 8.7 | 9.7 | 4.8 |
| 132.2 to 134.8 | 0.1 | 0.9 | 1.7 | 3.9 | 4.6 | 2.3 |
| 137.4 to 140.0 | 0.1 | 1.5 | 2.3 | 6.5 | 7.3 | 3.7 |
| 140.0 to 142.6 | 0.1 | 1.5 | 1.8 | 6.1 | 6.6 | 3.4 |
| 142.6 to 145.2 | 0.1 | 1.3 | 2.0 | 5.6 | 6.5 | 3.2 |
| 145.2 to 147.8 | 0.1 | 1.4 | 1.6 | 4.4 | 5.2 | 2.6 |
| 147.8 to 150.4 | 0.0 | 0.3 | 0.3 | 1.1 | 0.9 | 0.5 |

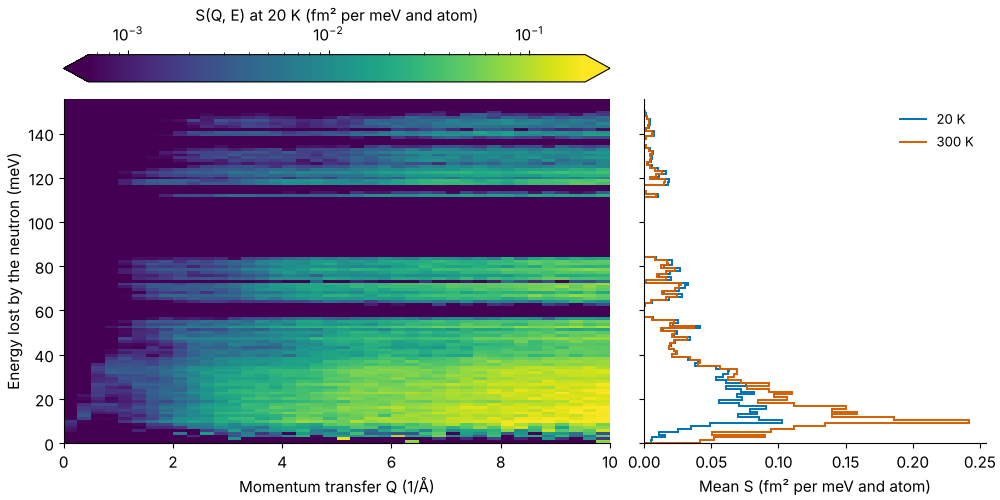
The coherent one-phonon scattering by a powder of F1 at 20 K (left, on a logarithmic scale), and its mean over Q from 2 to 10 1/Å at two temperatures (right). The speckle comes from sampling 100 vectors in each shell of Q.

These are the peaks of the mean spectrum at 20 K. A peak is a bin, 1.30 meV wide, that stands over three combined standard errors above the dip between it and any higher one. The search starts after the first bin that lies wholly above 0.1 THz, and at most the ten highest are listed.

| Energy (meV) | THz | S (fm² per meV and atom) | Standard error of S over ten batches of directions |
| --- | --- | --- | --- |
| 9.7 | 2.35 | 0.1023 | ±0.0040 |
| 16.2 | 3.92 | 0.0905 | ±0.0026 |
| 22.7 | 5.49 | 0.0816 | ±0.0015 |
| 26.6 | 6.43 | 0.0758 | ±0.0017 |
| 33.1 | 7.99 | 0.0634 | ±0.0011 |
| 47.3 | 11.44 | 0.0341 | ±0.0008 |
| 52.5 | 12.70 | 0.0414 | ±0.0010 |
| 66.8 | 16.14 | 0.0282 | ±0.0010 |
| 72.0 | 17.40 | 0.0324 | ±0.0007 |
| 78.4 | 18.97 | 0.0263 | ±0.0007 |

### Limits

The bars cover the sampling alone. Incoherent scattering, absorption, scattering by several phonons and the modes' widths are left out, as is which Q and E an instrument can reach. No separate long-range electric term is added to the phonons, so the splitting of longitudinal from transverse optical modes is missing at Γ and rough near it. The potential has no spins, and magnetic scattering is left out.

## Powder patterns and thermal motion of polymorph F1

DFT here is VASP in r²SCAN+rVV10.

The phonons here are calculated in the learned interatomic potential that was used for the structure search.

A powder pattern is how a laboratory would recognise the phase. The lines' places follow from the cell by Bragg's law, λ = 2d sin θ, and their strengths from the structure factor F = Σ f·exp(−2π² g·U·g)·exp(2πi g·r), summed over the atoms. Here g is the reciprocal vector of length 1/d, r an atom's place, U its tensor of mean square displacements, and f its scattering strength. For X-rays f starts at the atomic number and falls with sin θ/λ, and for neutrons it's a fixed length, which doesn't grow with the atomic number. Both come from standard tables for neutral, natural atoms. The wavelength is set to λ = 1.5406 Å (copper Kα₁) throughout.

Polymorph F1's values are those of ordering F1-1 (P-1, 26 atoms) alone. It stands for 100% of the weight at 300 K, which is its own and that of any other orderings that weren't calculated and are assigned to it. It is periodic, so disorder among the sites isn't included.

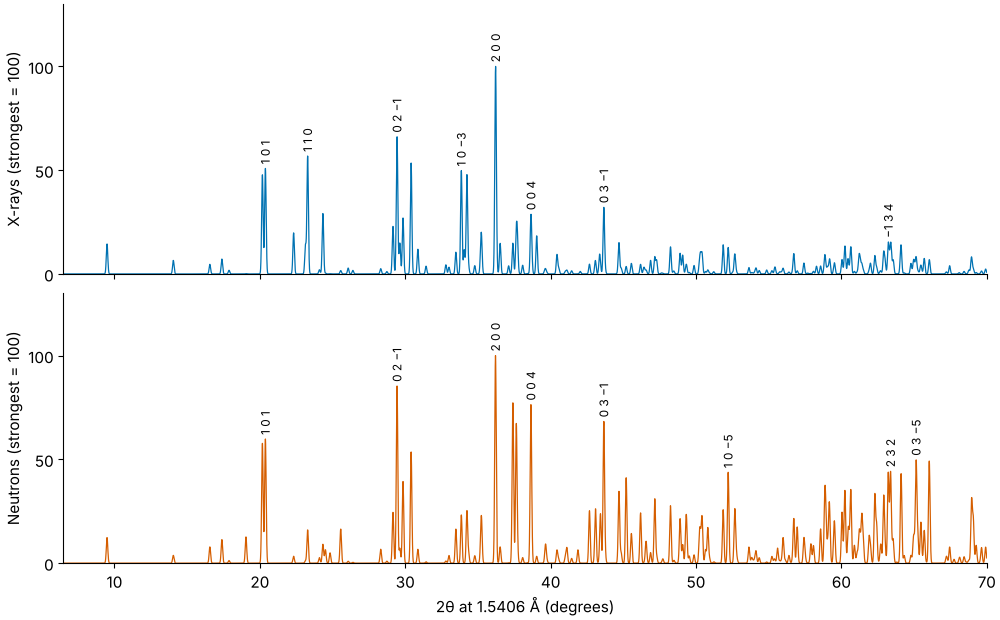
The calculated powder pattern of F1, for X-rays (top) and neutrons (bottom). Lines are given a full width of 0.12°, and some strong peaks are labelled, in the conventional cell of F1, by the reflection that adds the most at their top.

### Polymorph F1

DFT's static cell, in P-1, has a = 4.943, b = 6.290 and c = 9.300 Å, with α = 93.0°, β = 90.6° and γ = 92.4°. The thermal strain comes from the learned potential's phonons in twelve strained cells. To first order it is the elastic compliance times Σ E·γ/V, where E is a mode's energy with its zero-point part, γ its Grüneisen tensor and V the volume. At 300 K that gives 0.38%, 0.37% and 0.28% along a, b and c. The cell then has a = 4.962, b = 6.313 and c = 9.326 Å, with α = 93.0°, β = 90.6° and γ = 92.4°, which is 1.0% larger in volume. The fractional coordinates are left as DFT's.

#### Thermal motion

An atom of mass m has U = Σ E·e·e*/(m·ω²), averaged over the mesh's wave vectors and summed over the branches, where E is a mode's energy with its zero-point part and e the atom's part of its eigenvector. These come from the learned potential's harmonic phonons, on a mesh of 12×10×6. A finite mesh misses a little of the longest waves' motion. At 300 K the distinct sites have the following, in Å², with B = 8π²U for the mean.

| Element and Wyckoff letter | x | y | z | Least U | Middle | Greatest | Mean U | B |
| --- | --- | --- | --- | --- | --- | --- | --- | --- |
| O i | 0.9091 | 0.2004 | 0.3351 | 0.0041 | 0.0079 | 0.0096 | 0.0072 | 0.57 |
| O i | 0.6080 | 0.3203 | 0.8440 | 0.0046 | 0.0093 | 0.0103 | 0.0081 | 0.64 |
| O i | 0.9456 | 0.3466 | 0.0860 | 0.0040 | 0.0056 | 0.0109 | 0.0069 | 0.54 |
| O i | 0.5795 | 0.1632 | 0.5850 | 0.0043 | 0.0058 | 0.0106 | 0.0069 | 0.55 |
| O i | 0.3046 | 0.1083 | 0.1784 | 0.0046 | 0.0053 | 0.0094 | 0.0064 | 0.51 |
| O i | 0.1814 | 0.3427 | 0.6940 | 0.0052 | 0.0056 | 0.0104 | 0.0071 | 0.56 |
| O i | 0.3947 | 0.4471 | 0.3698 | 0.0045 | 0.0083 | 0.0116 | 0.0081 | 0.64 |
| O i | 0.1685 | 0.0352 | 0.8897 | 0.0043 | 0.0059 | 0.0073 | 0.0059 | 0.46 |
| P i | 0.9983 | 0.1587 | 0.1816 | 0.0036 | 0.0037 | 0.0042 | 0.0039 | 0.30 |
| P i | 0.4948 | 0.3475 | 0.6959 | 0.0039 | 0.0043 | 0.0050 | 0.0044 | 0.35 |
| Ca g | 0.0000 | 0.5000 | 0.5000 | 0.0049 | 0.0060 | 0.0160 | 0.0089 | 0.71 |
| Cu i | 0.0380 | 0.3327 | 0.8837 | 0.0045 | 0.0049 | 0.0085 | 0.0060 | 0.47 |
| Cu i | 0.4673 | 0.1420 | 0.3752 | 0.0046 | 0.0047 | 0.0079 | 0.0057 | 0.45 |
| Cu d | 0.5000 | 0.0000 | 0.0000 | 0.0042 | 0.0048 | 0.0144 | 0.0078 | 0.62 |

| T (K) | Mean U of O | Mean U of P | Mean U of Ca | Mean U of Cu |
| --- | --- | --- | --- | --- |
| 0 | 0.0030 | 0.0015 | 0.0025 | 0.0017 |
| 100 | 0.0037 | 0.0020 | 0.0037 | 0.0026 |
| 200 | 0.0052 | 0.0030 | 0.0062 | 0.0043 |
| 300 | 0.0071 | 0.0041 | 0.0089 | 0.0062 |
| 400 | 0.0090 | 0.0053 | 0.0117 | 0.0082 |
| 600 | 0.0131 | 0.0077 | 0.0174 | 0.0122 |
| 900 | 0.0192 | 0.0114 | 0.0260 | 0.0181 |

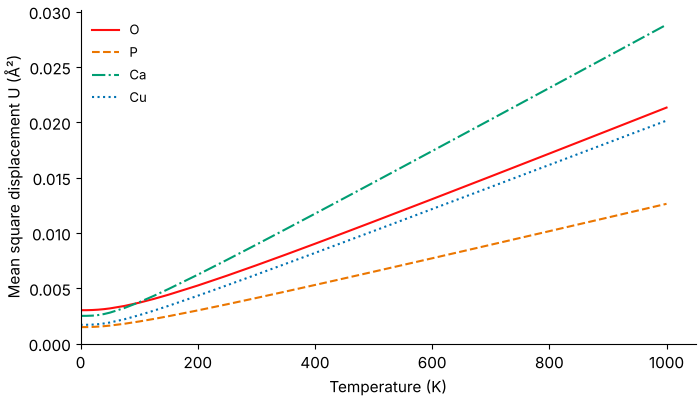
The harmonic mean square displacement along one direction in F1, averaged over directions and over each element's atoms. What remains at 0 K is zero-point motion.

#### The strongest X-ray line, worked through

For 2 0 0, d = 2.4786 Å, so 2θ = 36.21° and sin θ/λ = 0.2017 per Å. Each element's sum is over its atoms in the calculated cell of 26, and holds their phases and thermal factors.

| Element | f (electrons) | Sum, real part | Imaginary part |
| --- | --- | --- | --- |
| O | 5.59 | 0.424 | 0.000 |
| P | 10.29 | 3.938 | 0.000 |
| Ca | 14.26 | 0.969 | 0.000 |
| Cu | 23.47 | 4.506 | 0.000 |

Adding f times each sum gives |F| = 162.4 electrons. The line's strength is |F|² times the number of equivalent reflections, 2, times the Lorentz and polarisation factor (1 + cos²2θ)/(sin²θ·cos θ) = 18.0. Neutrons have the same form without the factor 1 + cos²2θ.

#### Lines

From 2θ = 3.1° to 70°, 213 distinct reflections reach 1% of the strongest for X-rays or for neutrons. These are the 150 strongest. Reflections that overlap are listed apart.

| h k l | d (Å) | 2θ (°) | Equivalents | X-ray F (electrons) | X-ray strength (strongest = 100) | Neutron F (fm) | Neutron strength (strongest = 100) |
| --- | --- | --- | --- | --- | --- | --- | --- |
| 0 0 1 | 9.3129 | 9.49 | 2 | 17.3 | 18.2 | 7.0 | 14.4 |
| 0 1 0 | 6.2993 | 14.05 | 2 | 17.3 | 8.2 | 5.7 | 4.4 |
| 0 1 −1 | 5.3485 | 16.56 | 2 | 17.2 | 5.8 | 9.7 | 9.2 |
| 0 1 1 | 5.0961 | 17.39 | 2 | 22.5 | 9.0 | 12.2 | 13.3 |
| 0 0 2 | 4.6564 | 19.04 | 2 | 3.8 | 0.2 | 14.1 | 14.8 |
| 1 0 −1 | 4.3980 | 20.17 | 2 | 67.7 | 60.1 | 31.8 | 67.6 |
| 1 0 1 | 4.3540 | 20.38 | 2 | 70.6 | 64.0 | 32.7 | 70.0 |
| 1 −1 0 | 3.9795 | 22.32 | 2 | 48.4 | 24.9 | 8.4 | 3.9 |
| 0 1 −2 | 3.8412 | 23.14 | 2 | 41.7 | 17.1 | 4.9 | 1.2 |
| 1 1 0 | 3.8168 | 23.29 | 2 | 85.6 | 71.4 | 19.3 | 18.8 |
| 0 1 2 | 3.6547 | 24.34 | 2 | 64.2 | 36.7 | 15.1 | 10.6 |
| −1 1 1 | 3.6292 | 24.51 | 2 | 7.4 | 0.5 | 12.8 | 7.6 |
| 1 1 −1 | 3.5834 | 24.83 | 2 | 3.9 | 0.1 | 11.4 | 5.8 |
| 1 1 1 | 3.4821 | 25.56 | 2 | 16.1 | 2.1 | 21.3 | 19.2 |
| 0 2 0 | 3.1496 | 28.31 | 2 | 22.3 | 3.2 | 15.0 | 7.8 |
| 1 −1 2 | 3.0604 | 29.16 | 2 | 69.0 | 28.9 | 29.5 | 28.7 |
| 0 2 −1 | 3.0319 | 29.44 | 2 | 118.4 | 83.3 | 55.6 | 100.0 |
| 1 1 −2 | 3.0128 | 29.63 | 2 | 56.5 | 18.7 | 16.2 | 8.4 |
| −1 1 2 | 2.9912 | 29.85 | 2 | 76.8 | 34.0 | 38.3 | 46.1 |
| 0 2 1 | 2.9376 | 30.40 | 2 | 110.3 | 67.3 | 45.4 | 62.8 |
| 1 1 2 | 2.8944 | 30.87 | 2 | 52.9 | 15.0 | 16.3 | 7.8 |
| 0 1 −3 | 2.8438 | 31.43 | 2 | 30.2 | 4.7 | 5.1 | 0.8 |
| 0 1 3 | 2.7288 | 32.79 | 2 | 34.3 | 5.5 | 6.7 | 1.2 |
| 0 2 −2 | 2.6743 | 33.48 | 2 | 54.2 | 13.2 | 27.5 | 19.2 |
| 1 0 −3 | 2.6455 | 33.86 | 2 | 119.6 | 62.8 | 33.1 | 27.2 |
| 1 −2 1 | 2.6306 | 34.05 | 2 | 58.1 | 14.6 | 2.2 | 0.1 |
| 1 0 3 | 2.6167 | 34.24 | 2 | 118.3 | 60.0 | 34.7 | 29.3 |
| 1 2 0 | 2.6082 | 34.36 | 2 | 30.5 | 4.0 | 15.1 | 5.5 |
| −1 2 1 | 2.5772 | 34.78 | 2 | 34.9 | 5.0 | 13.3 | 4.2 |
| 0 2 2 | 2.5481 | 35.19 | 2 | 49.2 | 9.8 | 17.5 | 7.1 |
| 1 2 −1 | 2.5445 | 35.24 | 2 | 67.8 | 18.5 | 31.0 | 22.2 |
| 1 2 1 | 2.4799 | 36.19 | 2 | 70.3 | 18.8 | 39.6 | 34.4 |
| 2 0 0 | 2.4786 | 36.21 | 2 | 162.4 | 100.0 | 62.0 | 84.4 |
| 1 −1 3 | 2.4756 | 36.26 | 2 | 58.4 | 12.9 | 4.3 | 0.4 |
| 1 1 −3 | 2.4580 | 36.53 | 2 | 70.7 | 18.6 | 20.6 | 9.2 |
| −1 1 3 | 2.4206 | 37.11 | 2 | 37.0 | 4.9 | 3.1 | 0.2 |
| 2 0 −1 | 2.4025 | 37.40 | 2 | 72.7 | 18.7 | 66.1 | 90.6 |
| 2 0 1 | 2.3880 | 37.64 | 2 | 83.0 | 24.0 | 61.2 | 76.6 |
| 1 −2 2 | 2.3832 | 37.72 | 2 | 74.2 | 19.1 | 19.0 | 7.4 |
| 1 1 3 | 2.3615 | 38.08 | 2 | 39.4 | 5.3 | 12.5 | 3.1 |
| 0 0 4 | 2.3282 | 38.64 | 2 | 97.3 | 31.1 | 66.2 | 85.7 |
| 1 2 −2 | 2.3251 | 38.69 | 2 | 49.6 | 8.1 | 18.2 | 6.4 |
| −1 2 2 | 2.3053 | 39.04 | 2 | 84.9 | 23.1 | 14.2 | 3.9 |
| 0 2 −3 | 2.2708 | 39.66 | 2 | 27.3 | 2.3 | 21.6 | 8.7 |
| 1 2 2 | 2.2290 | 40.43 | 2 | 62.5 | 11.6 | 19.9 | 7.1 |
| 2 1 1 | 2.1935 | 41.12 | 2 | 27.8 | 2.2 | 22.1 | 8.5 |
| 0 2 3 | 2.1555 | 41.88 | 2 | 4.8 | 0.1 | 21.1 | 7.5 |
| 1 0 −4 | 2.1173 | 42.67 | 2 | 47.6 | 6.0 | 42.5 | 29.6 |
| 2 −1 2 | 2.0982 | 43.08 | 2 | 44.7 | 5.1 | 5.5 | 0.5 |
| 1 0 4 | 2.0976 | 43.09 | 2 | 29.0 | 2.2 | 41.7 | 28.0 |
| −2 1 2 | 2.0849 | 43.36 | 2 | 65.6 | 10.9 | 12.6 | 2.5 |
| 1 −2 3 | 2.0820 | 43.43 | 2 | 30.8 | 2.4 | 41.1 | 26.8 |
| 0 3 −1 | 2.0716 | 43.66 | 2 | 126.5 | 40.0 | 70.9 | 79.0 |
| 2 1 −2 | 2.0675 | 43.75 | 2 | 29.0 | 2.1 | 17.2 | 4.7 |
| 0 3 1 | 2.0258 | 44.70 | 2 | 89.5 | 19.0 | 49.0 | 36.2 |
| 1 1 −4 | 2.0247 | 44.72 | 2 | 0.5 | 0.0 | 17.8 | 4.8 |
| 2 1 2 | 2.0193 | 44.85 | 2 | 38.5 | 3.5 | 19.5 | 5.7 |
| −1 2 3 | 2.0047 | 45.20 | 2 | 44.3 | 4.5 | 57.1 | 48.2 |
| 2 −2 0 | 1.9897 | 45.55 | 2 | 53.2 | 6.4 | 33.0 | 15.9 |
| 1 −3 0 | 1.9640 | 46.18 | 2 | 51.5 | 5.8 | 44.6 | 28.4 |
| 2 0 −3 | 1.9485 | 46.57 | 2 | 31.7 | 2.2 | 25.5 | 9.2 |
| −2 2 1 | 1.9367 | 46.87 | 2 | 62.2 | 8.2 | 20.7 | 5.9 |
| 2 0 3 | 1.9256 | 47.16 | 2 | 69.8 | 10.2 | 51.3 | 36.2 |
| 0 2 −4 | 1.9206 | 47.29 | 2 | 62.5 | 8.1 | 16.7 | 3.8 |
| 1 3 −1 | 1.8850 | 48.24 | 2 | 48.9 | 4.8 | 42.6 | 24.0 |
| 2 2 −1 | 1.8847 | 48.25 | 2 | 76.6 | 11.7 | 25.3 | 8.5 |
| 2 1 −3 | 1.8609 | 48.91 | 2 | 77.4 | 11.6 | 43.1 | 24.0 |
| 2 2 1 | 1.8547 | 49.08 | 2 | 77.2 | 11.4 | 28.5 | 10.4 |
| 1 3 1 | 1.8470 | 49.30 | 2 | 36.2 | 2.5 | 32.0 | 13.1 |
| 2 −2 2 | 1.8452 | 49.35 | 2 | 46.8 | 4.2 | 37.8 | 18.2 |
| 0 2 4 | 1.8273 | 49.86 | 2 | 52.6 | 5.1 | 19.3 | 4.7 |
| −2 2 2 | 1.8146 | 50.24 | 2 | 59.2 | 6.4 | 35.5 | 15.5 |
| 0 1 −5 | 1.8120 | 50.32 | 2 | 74.1 | 10.0 | 30.2 | 11.3 |
| 2 1 3 | 1.8086 | 50.42 | 2 | 80.1 | 11.6 | 45.1 | 25.0 |
| 1 −2 4 | 1.8007 | 50.65 | 2 | 28.7 | 1.5 | 24.9 | 7.6 |
| 1 3 −2 | 1.7955 | 50.81 | 2 | 37.0 | 2.4 | 40.5 | 19.9 |
| 0 1 5 | 1.7614 | 51.87 | 2 | 102.3 | 17.7 | 50.7 | 30.2 |
| 1 0 −5 | 1.7506 | 52.21 | 2 | 98.2 | 16.1 | 66.5 | 51.3 |
| 1 0 5 | 1.7366 | 52.66 | 2 | 84.6 | 11.7 | 50.4 | 29.1 |
| −1 2 4 | 1.7340 | 52.75 | 2 | 33.7 | 1.9 | 23.8 | 6.5 |
| 2 0 −4 | 1.7073 | 53.64 | 2 | 49.7 | 3.9 | 28.6 | 9.1 |
| 2 −2 3 | 1.6931 | 54.13 | 2 | 47.6 | 3.5 | 23.9 | 6.3 |
| 2 1 −4 | 1.6515 | 55.61 | 2 | 2.7 | 0.0 | 28.2 | 8.3 |
| 0 2 −5 | 1.6411 | 55.99 | 2 | 49.2 | 3.4 | 37.2 | 14.3 |
| 2 −3 1 | 1.6215 | 56.73 | 2 | 93.3 | 12.0 | 49.2 | 24.6 |
| 3 −1 0 | 1.6154 | 56.96 | 2 | 37.5 | 1.9 | 45.0 | 20.4 |
| −2 3 1 | 1.6036 | 57.42 | 2 | 68.4 | 6.3 | 36.4 | 13.2 |
| −3 1 1 | 1.5913 | 57.90 | 2 | 0.2 | 0.0 | 31.1 | 9.5 |
| 1 3 3 | 1.5870 | 58.08 | 2 | 34.9 | 1.6 | 31.8 | 9.9 |
| 3 1 0 | 1.5817 | 58.29 | 2 | 60.1 | 4.7 | 2.0 | 0.0 |
| 0 4 0 | 1.5748 | 58.57 | 2 | 61.3 | 4.8 | 44.7 | 19.3 |
| 0 2 5 | 1.5679 | 58.85 | 2 | 87.9 | 9.8 | 57.8 | 32.0 |
| 0 4 −1 | 1.5662 | 58.92 | 2 | 54.9 | 3.8 | 47.7 | 21.8 |
| 3 0 −2 | 1.5632 | 59.04 | 2 | 56.2 | 4.0 | 32.2 | 9.9 |
| 2 −3 2 | 1.5605 | 59.16 | 2 | 56.7 | 4.0 | 53.8 | 27.6 |
| 2 3 −1 | 1.5594 | 59.20 | 2 | 69.1 | 6.0 | 30.6 | 8.9 |
| 1 2 −5 | 1.5525 | 59.49 | 2 | 31.9 | 1.3 | 21.6 | 4.4 |
| 0 0 6 | 1.5521 | 59.51 | 2 | 45.0 | 2.5 | 31.0 | 9.1 |
| 3 0 2 | 1.5513 | 59.54 | 2 | 50.6 | 3.2 | 32.4 | 9.9 |
| 0 4 1 | 1.5397 | 60.04 | 2 | 84.9 | 8.8 | 55.5 | 28.7 |
| 2 3 1 | 1.5358 | 60.21 | 2 | 62.7 | 4.7 | 40.9 | 15.5 |
| 1 −3 4 | 1.5347 | 60.25 | 2 | 105.6 | 13.4 | 56.1 | 29.1 |
| 2 −2 4 | 1.5302 | 60.45 | 2 | 85.0 | 8.6 | 35.8 | 11.8 |
| −2 3 2 | 1.5290 | 60.50 | 2 | 29.2 | 1.0 | 34.8 | 11.1 |
| 3 −1 2 | 1.5269 | 60.59 | 2 | 45.4 | 2.5 | 30.2 | 8.4 |
| 0 1 −6 | 1.5256 | 60.65 | 2 | 103.2 | 12.6 | 58.5 | 31.4 |
| −3 1 2 | 1.5255 | 60.66 | 2 | 45.7 | 2.5 | 23.6 | 5.1 |
| 0 3 4 | 1.5204 | 60.88 | 2 | 26.6 | 0.8 | 24.4 | 5.4 |
| 1 −4 0 | 1.5198 | 60.91 | 2 | 25.5 | 0.8 | 23.4 | 5.0 |
| 0 4 −2 | 1.5159 | 61.08 | 2 | 30.7 | 1.1 | 25.7 | 6.0 |
| 1 3 −4 | 1.5130 | 61.21 | 2 | 92.3 | 9.9 | 40.2 | 14.6 |
| 1 −4 1 | 1.5112 | 61.29 | 2 | 75.0 | 6.5 | 35.2 | 11.2 |
| 3 1 −2 | 1.5091 | 61.39 | 2 | 49.6 | 2.8 | 29.4 | 7.8 |
| 2 3 −2 | 1.5085 | 61.41 | 2 | 51.7 | 3.1 | 45.9 | 18.9 |
| 2 2 −4 | 1.5064 | 61.51 | 2 | 42.0 | 2.0 | 32.6 | 9.5 |
| 2 0 −5 | 1.4978 | 61.90 | 2 | 39.1 | 1.7 | 39.8 | 14.1 |
| −2 2 4 | 1.4956 | 62.00 | 2 | 74.4 | 6.3 | 31.3 | 8.7 |
| 0 1 6 | 1.4892 | 62.30 | 2 | 73.8 | 6.1 | 50.8 | 22.8 |
| −1 4 1 | 1.4890 | 62.30 | 2 | 61.9 | 4.3 | 37.5 | 12.4 |
| 3 1 2 | 1.4866 | 62.42 | 2 | 56.5 | 3.6 | 42.7 | 16.0 |
| 1 0 −6 | 1.4864 | 62.43 | 2 | 16.7 | 0.3 | 23.8 | 5.0 |
| 2 0 5 | 1.4804 | 62.71 | 2 | 33.0 | 1.2 | 33.9 | 10.0 |
| 1 4 −1 | 1.4763 | 62.90 | 2 | 96.6 | 10.2 | 51.5 | 23.1 |
| 1 0 6 | 1.4761 | 62.91 | 2 | 45.9 | 2.3 | 39.8 | 13.8 |
| 3 −2 1 | 1.4742 | 63.00 | 2 | 83.2 | 7.6 | 33.2 | 9.5 |
| −1 3 4 | 1.4698 | 63.22 | 2 | 119.0 | 15.4 | 73.0 | 46.0 |
| 0 4 2 | 1.4688 | 63.26 | 2 | 57.2 | 3.5 | 25.5 | 5.6 |
| 2 3 2 | 1.4665 | 63.37 | 2 | 70.8 | 5.4 | 56.3 | 27.2 |
| 3 0 −3 | 1.4660 | 63.40 | 2 | 98.3 | 10.4 | 52.3 | 23.5 |
| 1 −4 2 | 1.4651 | 63.44 | 2 | 66.1 | 4.7 | 14.5 | 1.8 |
| 2 −1 5 | 1.4631 | 63.53 | 2 | 45.6 | 2.2 | 28.9 | 7.1 |
| 2 1 −5 | 1.4624 | 63.57 | 2 | 77.7 | 6.5 | 29.1 | 7.2 |
| −2 1 5 | 1.4519 | 64.08 | 2 | 64.0 | 4.3 | 32.2 | 8.8 |
| 3 0 3 | 1.4513 | 64.11 | 2 | 103.2 | 11.2 | 69.0 | 40.3 |
| 1 3 4 | 1.4380 | 64.78 | 2 | 78.2 | 6.3 | 22.9 | 4.3 |
| 3 −1 3 | 1.4339 | 64.99 | 2 | 73.2 | 5.5 | 33.0 | 9.0 |
| −3 1 3 | 1.4321 | 65.08 | 2 | 54.0 | 3.0 | 31.4 | 8.1 |
| 0 3 −5 | 1.4308 | 65.14 | 2 | 93.9 | 8.9 | 80.3 | 53.3 |
| 3 2 −1 | 1.4286 | 65.26 | 2 | 36.1 | 1.3 | 40.7 | 13.6 |
| 3 −2 2 | 1.4246 | 65.46 | 2 | 61.1 | 3.7 | 51.5 | 21.8 |
| 2 1 5 | 1.4201 | 65.70 | 2 | 97.2 | 9.4 | 47.3 | 18.3 |
| 3 2 1 | 1.4139 | 66.02 | 2 | 42.4 | 1.8 | 51.8 | 21.7 |
| −3 2 2 | 1.4133 | 66.05 | 2 | 85.2 | 7.2 | 68.9 | 38.4 |
| 3 2 −2 | 1.3875 | 67.44 | 2 | 72.7 | 5.0 | 34.0 | 9.1 |
| 3 2 2 | 1.3609 | 68.95 | 2 | 96.7 | 8.4 | 57.1 | 24.9 |
| 2 −3 4 | 1.3602 | 68.99 | 2 | 29.4 | 0.8 | 34.0 | 8.8 |
| 0 3 5 | 1.3587 | 69.07 | 2 | 58.0 | 3.0 | 55.1 | 23.2 |
| 3 0 −4 | 1.3553 | 69.27 | 2 | 30.4 | 0.8 | 33.7 | 8.6 |
| 2 −4 1 | 1.3490 | 69.64 | 2 | 44.2 | 1.7 | 33.7 | 8.6 |
| −2 2 5 | 1.3443 | 69.92 | 2 | 58.4 | 3.0 | 34.8 | 9.1 |

### Limits

Texture, absorption, anomalous scattering and diffuse scattering are left out. Each ordering is periodic, so lines that come only from its order would be weaker, broader or absent in a disordered sample. The neutron pattern is the nuclei's alone, with no magnetic lines. No separate long-range electric term is added to the phonons, so the splitting of longitudinal from transverse optical modes is missing at Γ and rough near it.

## Local structure and the atoms' vibrations of polymorph F1

The phonons here are calculated in the learned interatomic potential that was used for the structure search.

Total scattering and X-ray absorption fine structure see distances between atoms, blurred by vibration. Neighbours tend to move together, so the blur is less than their separate motions would give. For two atoms joined by the unit vector d, the mean square relative displacement is σ² = d·U₁·d + d·U₂·d − 2⟨(d·u₁)(d·u₂)⟩, where U is an atom's own mean square displacement and the last term is summed over all the phonons with their phases.

Polymorph F1's values are those of ordering F1-1 (P-1, 26 atoms) alone. It stands for 100% of the weight at 300 K, which is its own and that of any other orderings that weren't calculated and are assigned to it. It is periodic, so disorder among the sites isn't included.

### Polymorph F1

The phonons are the learned potential's, from a supercell of 3458 atoms and a mesh of 12×10×6 wave vectors. Distances are those of its static structure, with no thermal expansion.

#### Near contacts

Each row is a set of contacts that symmetry makes equal, in the first shell of its two elements. Two elements are listed if their shortest distance is within 1.25 times the larger of their nearest-neighbour distances. A shell ends at the widest gap in their distances that begins within 1.35 times the shortest. σ² is in Å². The last column is the share of the two atoms' separate motion at 300 K that their moving together removes.

| Pair | Length (Å) | In the primitive cell | σ² at 20 K | σ² at 100 K | σ² at 200 K | σ² at 300 K | σ² at 450 K | σ² at 600 K | Correlation |
| --- | --- | --- | --- | --- | --- | --- | --- | --- | --- |
| P–O | 1.500 | 2 | 0.0014 | 0.0014 | 0.0014 | 0.0014 | 0.0015 | 0.0017 | 84% |
| P–O | 1.510 | 2 | 0.0014 | 0.0014 | 0.0015 | 0.0015 | 0.0016 | 0.0017 | 81% |
| P–O | 1.537 | 2 | 0.0015 | 0.0016 | 0.0016 | 0.0016 | 0.0017 | 0.0019 | 83% |
| P–O | 1.541 | 2 | 0.0016 | 0.0016 | 0.0016 | 0.0016 | 0.0017 | 0.0019 | 79% |
| P–O | 1.543 | 2 | 0.0016 | 0.0016 | 0.0016 | 0.0016 | 0.0017 | 0.0019 | 84% |
| P–O | 1.555 | 2 | 0.0016 | 0.0016 | 0.0016 | 0.0017 | 0.0018 | 0.0020 | 80% |
| P–O | 1.557 | 2 | 0.0017 | 0.0017 | 0.0017 | 0.0017 | 0.0019 | 0.0021 | 80% |
| P–O | 1.576 | 2 | 0.0017 | 0.0017 | 0.0017 | 0.0018 | 0.0020 | 0.0022 | 79% |
| Ca–O | 2.292 | 2 | 0.0033 | 0.0034 | 0.0040 | 0.0049 | 0.0066 | 0.0083 | 55% |
| Ca–O | 2.327 | 2 | 0.0038 | 0.0040 | 0.0048 | 0.0060 | 0.0081 | 0.0104 | 62% |
| Ca–O | 2.408 | 2 | 0.0045 | 0.0052 | 0.0072 | 0.0096 | 0.0135 | 0.0176 | 42% |
| Cu–O | 1.908 | 2 | 0.0024 | 0.0025 | 0.0027 | 0.0031 | 0.0040 | 0.0050 | 69% |
| Cu–O | 1.941 | 2 | 0.0026 | 0.0027 | 0.0031 | 0.0036 | 0.0047 | 0.0059 | 63% |
| Cu–O | 1.955 | 2 | 0.0027 | 0.0028 | 0.0031 | 0.0038 | 0.0049 | 0.0061 | 62% |
| Cu–O | 1.968 | 2 | 0.0027 | 0.0028 | 0.0034 | 0.0042 | 0.0056 | 0.0071 | 58% |
| Cu–O | 1.980 | 2 | 0.0029 | 0.0030 | 0.0036 | 0.0044 | 0.0058 | 0.0074 | 59% |
| Cu–O | 1.988 | 2 | 0.0029 | 0.0030 | 0.0035 | 0.0043 | 0.0057 | 0.0072 | 56% |
| Cu–O | 2.012 | 2 | 0.0030 | 0.0032 | 0.0040 | 0.0051 | 0.0069 | 0.0089 | 50% |
| Cu–O | 2.015 | 2 | 0.0031 | 0.0032 | 0.0039 | 0.0049 | 0.0066 | 0.0084 | 53% |
| Cu–O | 2.017 | 2 | 0.0032 | 0.0033 | 0.0041 | 0.0051 | 0.0069 | 0.0089 | 50% |
| Cu–O | 2.032 | 2 | 0.0032 | 0.0034 | 0.0042 | 0.0053 | 0.0071 | 0.0091 | 49% |
| Cu–O | 2.146 | 2 | 0.0042 | 0.0048 | 0.0066 | 0.0089 | 0.0126 | 0.0164 | 42% |
| Cu–O | 2.235 | 2 | 0.0047 | 0.0054 | 0.0077 | 0.0105 | 0.0149 | 0.0195 | 32% |

Where a shell is narrow, a measurement sees its thermal σ² and the static variance of its lengths added together. By kind, and split at any gap of over 0.2 Å, these are:

| Pair | Contacts in the primitive cell | Mean length (Å) | Static variance (Å²) | Thermal σ² at 20 K (Å²) | At 300 K | Range of lengths (Å) | Range of σ² at 300 K |
| --- | --- | --- | --- | --- | --- | --- | --- |
| P–O | 16 | 1.540 | 0.0005 | 0.0016 | 0.0016 | 1.500 to 1.576 | 0.0014 to 0.0018 |
| Ca–O | 6 | 2.342 | 0.0024 | 0.0039 | 0.0068 | 2.292 to 2.408 | 0.0049 to 0.0096 |
| Cu–O | 24 | 2.016 | 0.0075 | 0.0031 | 0.0053 | 1.908 to 2.235 | 0.0031 to 0.0105 |

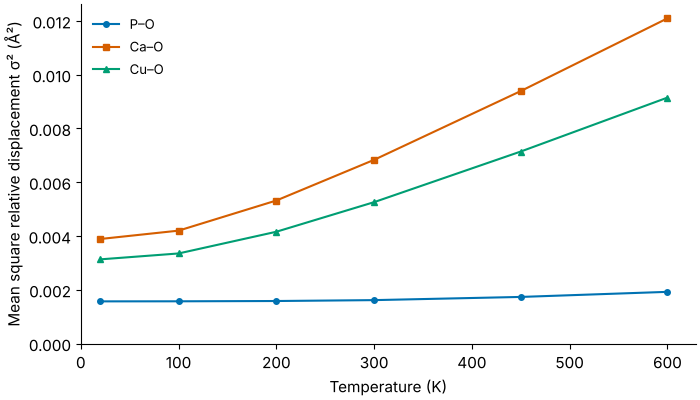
The mean σ² of each kind of near contact in F1. A stiff bond has a small value that rises slowly.

#### Pair distribution

Every pair within 13.5 Å adds a Gaussian of variance σ² at its distance. With ρᵢⱼ(r) the pairs of two elements per Å and per atom, each counted from both of its atoms, ρ the atoms per Å³ and w an element's weight, G(r) = Σ wᵢ·wⱼ·ρᵢⱼ(r)/(⟨w⟩²·r) − 4πr·ρ. Here ρ = 1/11.125. For X-rays w is taken as the atomic number, and for neutrons it is the natural element's scattering length in pymatgen's table. At 300 K, in 1/Å²:

| r (Å) | X-rays | neutrons |
| --- | --- | --- |
| 1.20 | −1.36 | −1.36 |
| 1.30 | −1.47 | −1.47 |
| 1.40 | −1.54 | −1.53 |
| 1.50 | 1.52 | 2.36 |
| 1.60 | 0.06 | 0.54 |
| 1.70 | −1.91 | −1.90 |
| 1.80 | −1.76 | −1.77 |
| 1.90 | 1.05 | 0.99 |
| 2.00 | 2.69 | 2.59 |
| 2.10 | −0.41 | −0.45 |
| 2.20 | −1.49 | −1.54 |
| 2.30 | −1.44 | −1.53 |
| 2.40 | −1.62 | −1.06 |
| 2.50 | −0.86 | 1.80 |
| 2.60 | −1.73 | −0.17 |
| 2.70 | −2.00 | −0.92 |
| 2.80 | −1.10 | 0.14 |
| 2.90 | 0.14 | 0.46 |
| 3.00 | 0.94 | −0.06 |
| 3.10 | 2.36 | 0.38 |
| 3.20 | 2.61 | 0.67 |
| 3.30 | 1.86 | 0.53 |
| 3.40 | 1.47 | 0.56 |
| 3.50 | 2.01 | 0.83 |
| 3.60 | 1.55 | 0.68 |
| 3.70 | 0.02 | −0.12 |
| 3.80 | −0.75 | −0.43 |
| 3.90 | −0.89 | −0.05 |
| 4.00 | −0.72 | 0.06 |
| 4.10 | −1.54 | −1.02 |
| 4.20 | −2.46 | −2.03 |
| 4.30 | −1.79 | −1.40 |
| 4.40 | −0.71 | −0.51 |
| 4.50 | −0.49 | −0.36 |
| 4.60 | −0.36 | −0.05 |
| 4.70 | 0.12 | 0.21 |
| 4.80 | 1.44 | 1.03 |
| 4.90 | 2.36 | 2.01 |
| 5.00 | 1.47 | 1.86 |
| 5.10 | 0.61 | 1.37 |
| 5.20 | 0.11 | 0.51 |
| 5.30 | −0.86 | −0.84 |
| 5.40 | −1.63 | −1.61 |
| 5.50 | −1.31 | −1.29 |
| 5.60 | −0.90 | −0.67 |
| 5.70 | −1.25 | −0.84 |
| 5.80 | −0.44 | −0.86 |
| 5.90 | 1.12 | −0.20 |
| 6.00 | 1.70 | 0.39 |
| 6.10 | 1.98 | 0.92 |
| 6.20 | 2.89 | 1.95 |
| 6.30 | 3.04 | 2.31 |
| 6.40 | 1.41 | 1.43 |
| 6.50 | −0.13 | 0.51 |
| 6.60 | −0.96 | −0.21 |
| 6.70 | −1.10 | −0.55 |
| 6.80 | −1.71 | −1.24 |
| 6.90 | −2.30 | −1.79 |
| 7.00 | −1.67 | −1.13 |
| 7.10 | −1.16 | −0.53 |
| 7.20 | −1.45 | −0.57 |
| 7.30 | −1.30 | −0.46 |
| 7.40 | −0.87 | −0.18 |
| 7.50 | −0.55 | 0.35 |
| 7.60 | 0.18 | 0.71 |
| 7.70 | 1.06 | 0.53 |
| 7.80 | 2.24 | 0.79 |
| 7.90 | 2.42 | 0.93 |
| 8.00 | 1.72 | 0.60 |

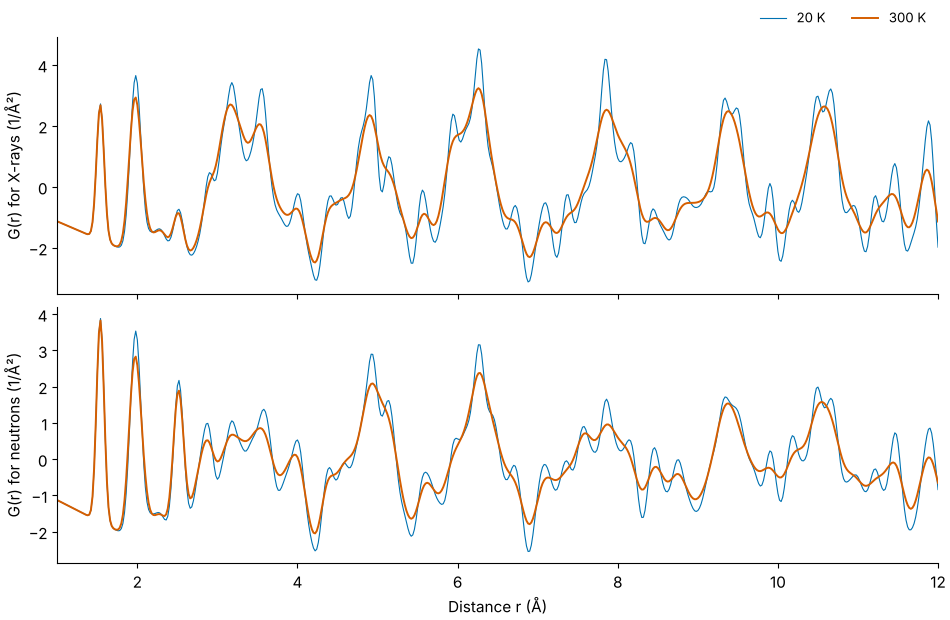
The reduced pair distribution function of F1 at 20 and 300 K, weighted for X-rays and for neutrons. The peaks' widths come from harmonic vibration alone, with no instrument's blur.

#### Kinetic energies and isotopes

An atom's kinetic energy K is half of its share of every mode's energy, and its mean force constant is its mass times its mean square angular frequency. K exceeds the classical 3kT/2 by an amount that, when hot, goes as the force constant over the mass, so among one element's sites the stiffest draws the heavy isotopes most. Modes too soft to count elsewhere are given their classical energy here. For a nominal isotope one unit heavier than the element's mean mass m, whether or not it has one, ln β = (K/kT − 3/2)/(m + 1), to first order in the mass. For the first site below at 300 K that is (60.727/25.852 − 1.5)/(16.00 + 1) = 49.94×10⁻³. Between two phases at equilibrium the difference of their 1000 ln β is the vibrational part of the fractionation, per thousand. In the heaviest elements the nucleus's size matters more.

| Element | Atoms | Nearest neighbour (Å) | K at 20 K (meV) | K at 300 K | K at 600 K | Force constant (N/m) | 1000 ln β at 300 K | At 600 K |
| --- | --- | --- | --- | --- | --- | --- | --- | --- |
| O | 2 | 1.510 | 47.788 | 60.727 | 90.591 | 358 | 49.94 | 14.83 |
| O | 2 | 1.500 | 47.718 | 60.981 | 90.828 | 366 | 50.52 | 15.10 |
| O | 2 | 1.541 | 51.093 | 62.428 | 91.342 | 374 | 53.82 | 15.69 |
| O | 2 | 1.576 | 49.159 | 60.541 | 90.003 | 334 | 49.52 | 14.16 |
| O | 2 | 1.557 | 50.029 | 61.159 | 90.403 | 346 | 50.93 | 14.62 |
| O | 2 | 1.543 | 51.594 | 62.693 | 91.433 | 376 | 54.42 | 15.79 |
| O | 2 | 1.537 | 49.818 | 61.644 | 90.910 | 363 | 52.03 | 15.19 |
| O | 2 | 1.555 | 51.663 | 62.184 | 91.039 | 364 | 53.26 | 15.34 |
| P | 2 | 1.510 | 60.346 | 70.203 | 96.465 | 1010 | 38.02 | 11.44 |
| P | 2 | 1.500 | 60.657 | 70.732 | 96.879 | 1036 | 38.66 | 11.69 |
| Ca | 1 | 2.292 | 20.745 | 43.185 | 79.838 | 147 | 4.15 | 1.07 |
| Cu | 2 | 1.908 | 19.548 | 42.881 | 79.695 | 219 | 2.46 | 0.64 |
| Cu | 2 | 1.968 | 18.829 | 42.437 | 79.449 | 193 | 2.19 | 0.57 |
| Cu | 1 | 1.955 | 17.690 | 42.221 | 79.342 | 183 | 2.06 | 0.54 |

### Limits

The motion is harmonic, so the peaks are symmetric. These values have no error bar of their own. The potential has no spins, so magnetic order, its heat capacity and its coupling to the lattice are left out. No separate long-range electric term is added to the phonons, so the splitting of longitudinal from transverse optical modes is missing at Γ and rough near it.

## Optical properties of CaCu5P4O16 in polymorph F1

Values are for ordering F1-1 (P-1) alone. It stands for 100% of this polymorph's weight at 300 K, which includes any orderings that have no DFT of their own.

#### Set-up

The cell has 26 atoms, and these vectors in Å, which fix the axes x, y and z and all fractional coordinates: a₁ = (4.9432, -0.0006, 0.0045); a₂ = (-0.2602, 6.2848, -0.0124); a₃ = (-0.1019, -0.4794, 9.2867). The ground state is that of r²SCAN+rVV10 in VASP, at 600 eV on a 5×4×3 mesh, with 221 valence electrons. A Hubbard U − J of 3.3 eV on the d shell of Cu is added, as calculated in VASP for this composition, chosen within the range tried to match HSE06's moment, and the structure is kept as it was relaxed, without a U and with the relaxation's own spins. The spins are in the lowest collinear order that was found for a cell of 26 atoms, with opposed sublattices.

```
       N       E                     dE             d eps       ncg     rms          rms(c)
DAV:   1     0.649120936514E+04    0.64912E+04   -0.11330E+05 23872   0.338E+03
DAV:   2     0.155180279015E+04   -0.49394E+04   -0.45465E+04 23056   0.140E+03
DAV:   3     0.352867245991E+02   -0.15165E+04   -0.13880E+04 30352   0.876E+02
DAV:   4    -0.268403775909E+03   -0.30369E+03   -0.27338E+03 32920   0.470E+02
DAV:   5    -0.317039076652E+03   -0.48635E+02   -0.46358E+02 33584   0.239E+02
DAV:   6    -0.323437808287E+03   -0.63987E+01   -0.62695E+01 33728   0.676E+01    0.349E+01
DAV:   7    -0.242221043101E+03    0.81217E+02   -0.77333E+01 30304   0.165E+02    0.221E+01
DAV:   8    -0.236816333195E+03    0.54047E+01   -0.26712E+01 33608   0.737E+01    0.140E+01
DAV:   9    -0.236394705050E+03    0.42163E+00   -0.80512E+00 33168   0.401E+01    0.102E+01
DAV:  10    -0.236806801797E+03   -0.41210E+00   -0.30817E+00 28472   0.365E+01    0.316E+00
DAV:  11    -0.236953470051E+03   -0.14667E+00   -0.87146E-01 32728   0.167E+01    0.123E+00
DAV:  12    -0.236944829089E+03    0.86410E-02   -0.15732E-01 30232   0.670E+00    0.630E-01
DAV:  13    -0.236946788950E+03   -0.19599E-02   -0.41947E-02 32568   0.352E+00    0.409E-01
DAV:  14    -0.236947659355E+03   -0.87041E-03   -0.14202E-02 32648   0.290E+00    0.244E-01
DAV:  15    -0.236948270225E+03   -0.61087E-03   -0.54747E-03 30336   0.167E+00    0.115E-01
DAV:  16    -0.236948539874E+03   -0.26965E-03   -0.11206E-03 33136   0.699E-01    0.864E-02
DAV:  17    -0.236948799679E+03   -0.25980E-03   -0.76181E-04 33400   0.713E-01    0.543E-02
DAV:  18    -0.236948957142E+03   -0.15746E-03   -0.32657E-04 29040   0.420E-01    0.434E-02
DAV:  19    -0.236949110131E+03   -0.15299E-03   -0.16952E-04 26008   0.481E-01    0.277E-02
DAV:  20    -0.236949186787E+03   -0.76655E-04   -0.14906E-04 17864   0.361E-01    0.168E-02
DAV:  21    -0.236949223969E+03   -0.37182E-04   -0.84781E-05 18720   0.266E-01    0.879E-03
DAV:  22    -0.236949234197E+03   -0.10228E-04   -0.82017E-05 22024   0.867E-02    0.734E-03
DAV:  23    -0.236949232159E+03    0.20376E-05   -0.55606E-06 13168   0.509E-02
   1 F= -.23694923E+03 E0= -.23694923E+03  d E =-.342961E-30  mag=     3.0000
```

Its density was then held while many empty bands were found on other meshes. ε₂ is the sum of the squared dipoles of all the vertical transitions at each energy, broadened by Gaussians of 0.1 eV, since tetrahedra need too much memory in so large a cell. This treats electrons and holes as independent, so it has no excitons, no local fields and no transitions that need a phonon. These are the optical run's main settings.

```
ENCUT = 600
NBANDS = 207
ISMEAR = 0
SIGMA = 0.1
ISPIN = 2
LDAU = True
LDAUL = -1 -1 -1 2
LDAUU = 0.0 0.0 0.0 3.3
METAGGA = R2SCAN
LUSE_VDW = True
BPARAM = 11.95
CPARAM = 0.0093
ICHARG = 11
LOPTICS = True
OMEGAMAX = 120
NEDOS = 12001
CSHIFT = 1e-06
```

#### Convergence

On the 4×3×2 mesh VASP's real part begins with the static tensor:

```
  frequency dependent      REAL DIELECTRIC FUNCTION (independent particle, no local field effects) density-density
     E(ev)        X           Y           Z
    0.000000    3.113642    3.190414    3.381647
```

On the 5×4×3 mesh VASP's real part begins with the static tensor:

```
  frequency dependent      REAL DIELECTRIC FUNCTION (independent particle, no local field effects) density-density
     E(ev)        X           Y           Z
    0.000000    3.113881    3.186216    3.382049
```

| Mesh | Distinct points | Bands | Complete to (eV) | Least direct gap (eV) | ε₁(0) along x | Along y | Along z | Mean |
| --- | --- | --- | --- | --- | --- | --- | --- | --- |
| 4×3×2 | 14 | 208 | 26.29 | 2.507 | 3.114 | 3.190 | 3.381 | 3.228 |
| 5×4×3 | 31 | 208 | 26.15 | 2.519 | 3.114 | 3.186 | 3.382 | 3.227 |

A run is complete up to its top band's lowest level, measured from the valence top. VASP rounds the number of bands up to suit its processors, so two meshes can have unlike numbers. The finer mesh is the one used from here on. As a check, the static limit was also summed directly from the dipoles at the mesh's points, as ε = 1 + (8π e²/V) Σ w r²/ΔE, where r² is the squared dipole as a mean over x, y and z, with e² = 14.400 eV Å, V = 288.48 Å³ and w each point's weight with its spins. That gives 3.227, against 3.227 from VASP. Up to 24 eV, where both runs are complete, this sum is 3.121 on the coarser mesh and 3.119 on the finer. The table shows how this sum and the oscillator strengths build up with the transitions' energy.

| Up to (eV) | ε₁(0) so far | Electrons' worth of strength |
| --- | --- | --- |
| 3 | 1.037 | 0.06 |
| 4 | 1.205 | 0.49 |
| 5 | 1.337 | 1.04 |
| 6 | 1.407 | 1.48 |
| 7 | 1.477 | 2.11 |
| 8 | 1.564 | 3.15 |
| 9 | 1.707 | 5.31 |
| 10 | 1.881 | 8.61 |
| 12 | 2.235 | 17.58 |
| 14 | 2.503 | 26.97 |
| 16 | 2.707 | 36.57 |
| 18 | 2.870 | 46.39 |
| 20 | 2.990 | 55.36 |
| 22 | 3.068 | 62.55 |
| 24 | 3.119 | 68.20 |
| 26 | 3.155 | 72.91 |
| 28 | 3.190 | 78.20 |
| 30 | 3.210 | 81.58 |
| all | 3.227 | 88.28 |

A complete set of bands would give about the cell's 221 electrons, so 133 are missing, all in transitions above 26.15 eV. One electron's strength at the energy ΔE adds (4π e² ħ²/mV)/ΔE² = 4.78 eV²/ΔE² to the static permittivity. So the permittivity here is too low, by at most 133 × 4.78/26.15² = 0.93, and by less as far as those transitions lie higher.

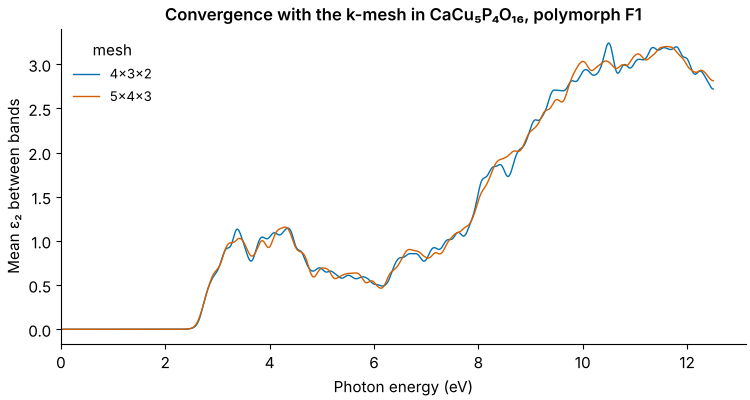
The mean ε₂ of transitions between bands on each k-mesh, as calculated, with no shift and no further smoothing.

#### The gap

The band edges were sought on the finer mesh and in a further run at the held density, at Γ and at the points where the band edges lay without a U. These are VASP's levels in eV round the gap, where the edges and the least direct gap lie.

```
 spin component 2
 k-point     2 :       0.5000   -0.5000    0.0000
  band No.  band energies     occupation
    108       3.7564      1.00000
    109       3.8429      1.00000
    110       6.4900      0.00000
    111       6.5940      0.00000
 spin component 2
 k-point     3 :       0.4000    0.0000    0.0000
  band No.  band energies     occupation
    108       3.5102      1.00000
    109       3.5655      1.00000
    110       6.0951      0.00000
    111       6.3135      0.00000
 spin component 2
 k-point     3 :      -0.5000    0.0000    0.5000
  band No.  band energies     occupation
    108       3.5030      1.00000
    109       3.5870      1.00000
    110       6.1058      0.00000
    111       6.3063      0.00000
```

So r²SCAN+rVV10+U has the valence top at (0.5, -0.5, 0), spin 2 and the conduction bottom at (0.4, 0, 0), spin 2, and its gap is 6.0951 − 3.8429 = 2.252 eV. The least direct gap is 2.519 eV, at (-0.5, 0, 0.5), spin 2.

A semilocal functional tends to make gaps too narrow, so the levels were calculated again in the hybrid HSE06, with no U. A gap needs fewer k-points than a spectrum does. It was run at 500 eV on a 3×2×2 mesh, with the points where the band edges lay without a U added at no weight where the mesh lacks them. r²SCAN+U was run first with the same settings and no rVV10, to give the starting orbitals and a gap to compare with.

```
 spin component 1
 k-point     1 :       0.0000    0.0000    0.0000
  band No.  band energies     occupation
    111       3.3926      1.00000
    112       3.4163      1.00000
    113       6.3051      0.00000
    114       8.6997      0.00000
 k-point     2 :       0.3333    0.0000    0.0000
  band No.  band energies     occupation
    111       3.3799      1.00000
    112       3.4928      1.00000
    113       6.2764      0.00000
    114       9.8307      0.00000
 k-point     3 :       0.0000    0.5000    0.0000
  band No.  band energies     occupation
    111       3.4718      1.00000
    112       3.6885      1.00000
    113       6.3217      0.00000
    114      10.0293      0.00000
 k-point     4 :       0.3333    0.5000    0.0000
  band No.  band energies     occupation
    111       3.4907      1.00000
    112       3.6215      1.00000
    113       6.2906      0.00000
    114      10.7939      0.00000
 k-point     5 :       0.0000    0.0000    0.5000
  band No.  band energies     occupation
    111       3.3143      1.00000
    112       3.5177      1.00000
    113       6.3139      0.00000
    114       9.4787      0.00000
 k-point     6 :       0.3333    0.0000    0.5000
  band No.  band energies     occupation
    111       3.3390      1.00000
    112       3.5386      1.00000
    113       6.2738      0.00000
    114      10.3673      0.00000
 k-point     7 :       0.0000    0.5000    0.5000
  band No.  band energies     occupation
    111       3.4510      1.00000
    112       3.6228      1.00000
    113       6.3220      0.00000
    114      10.2705      0.00000
 k-point     8 :       0.3333    0.5000    0.5000
  band No.  band energies     occupation
    111       3.4851      1.00000
    112       3.5544      1.00000
    113       6.2876      0.00000
    114      10.8725      0.00000
 k-point     9 :       0.5000   -0.5000    0.0000
  band No.  band energies     occupation
    111       3.5269      1.00000
    112       3.5915      1.00000
    113       6.2989      0.00000
    114      10.7982      0.00000
 k-point    10 :      -0.5000    0.0000    0.5000
  band No.  band energies     occupation
    111       3.5088      1.00000
    112       3.5094      1.00000
    113       6.2833      0.00000
    114      10.8077      0.00000
 spin component 2
 k-point     1 :       0.0000    0.0000    0.0000
  band No.  band energies     occupation
    108       3.2994      1.00000
    109       3.4903      1.00000
    110       6.1072      0.00000
    111       6.2480      0.00000
 k-point     2 :       0.3333    0.0000    0.0000
  band No.  band energies     occupation
    108       3.4671      1.00000
    109       3.5408      1.00000
    110       6.0962      0.00000
    111       6.3048      0.00000
 k-point     3 :       0.0000    0.5000    0.0000
  band No.  band energies     occupation
    108       3.2380      1.00000
    109       3.5728      1.00000
    110       6.4748      0.00000
    111       6.5877      0.00000
 k-point     4 :       0.3333    0.5000    0.0000
  band No.  band energies     occupation
    108       3.6591      1.00000
    109       3.7225      1.00000
    110       6.4862      0.00000
    111       6.5927      0.00000
 k-point     5 :       0.0000    0.0000    0.5000
  band No.  band energies     occupation
    108       3.2878      1.00000
    109       3.4953      1.00000
    110       6.1132      0.00000
    111       6.2694      0.00000
 k-point     6 :       0.3333    0.0000    0.5000
  band No.  band energies     occupation
    108       3.4761      1.00000
    109       3.5506      1.00000
    110       6.1068      0.00000
    111       6.2979      0.00000
 k-point     7 :       0.0000    0.5000    0.5000
  band No.  band energies     occupation
    108       3.3850      1.00000
    109       3.4379      1.00000
    110       6.4856      0.00000
    111       6.6082      0.00000
 k-point     8 :       0.3333    0.5000    0.5000
  band No.  band energies     occupation
    108       3.5563      1.00000
    109       3.7564      1.00000
    110       6.4904      0.00000
    111       6.5956      0.00000
 k-point     9 :       0.5000   -0.5000    0.0000
  band No.  band energies     occupation
    108       3.7660      1.00000
    109       3.8494      1.00000
    110       6.4887      0.00000
    111       6.5942      0.00000
 k-point    10 :      -0.5000    0.0000    0.5000
  band No.  band energies     occupation
    108       3.5077      1.00000
    109       3.5926      1.00000
    110       6.1063      0.00000
    111       6.3074      0.00000
```

Its gap is 6.0962 − 3.8494 = 2.247 eV, and its least direct gap among these few points 2.514 eV. The hybrid then took these settings and cycles.

```
ENCUT = 500
NBANDS = 120
ISPIN = 2
GGA = PE
LHFCALC = True
HFSCREEN = 0.20787
PRECFOCK = Fast
```

```
       N       E                     dE             d eps       ncg     rms          rms(c)
DAV:   1    -0.213783187152E+03   -0.21378E+03   -0.26367E+00  8688   0.282E+01    0.149E+00
DAV:   2    -0.213791830604E+03   -0.86435E-02   -0.23088E-01  9360   0.110E+01    0.142E+00
DAV:   3    -0.213788708820E+03    0.31218E-02   -0.67307E-02  9232   0.597E+00    0.119E+00
DAV:   4    -0.213789683818E+03   -0.97500E-03   -0.10437E-02  7352   0.163E+00    0.922E-01
DAV:   5    -0.213789641265E+03    0.42552E-04   -0.23324E-03  4144   0.873E-01    0.699E-01
DAV:   6    -0.213789523392E+03    0.11787E-03   -0.97446E-04  2976   0.661E-01    0.528E-01
DAV:   7    -0.213789474408E+03    0.48984E-04   -0.82865E-04  2984   0.525E-01
   1 F= -.21378947E+03 E0= -.21378947E+03  d E =-.189359E-35  mag=     3.0000
```

These are its levels at every point that was run.

```
 spin component 1
 k-point     1 :       0.0000    0.0000    0.0000
  band No.  band energies     occupation
    111       2.5580      1.00000
    112       2.6134      1.00000
    113       6.7159      0.00000
    114       9.0939      0.00000
 k-point     2 :       0.3333    0.0000    0.0000
  band No.  band energies     occupation
    111       2.6198      1.00000
    112       2.7178      1.00000
    113       6.6756      0.00000
    114      10.2484      0.00000
 k-point     3 :       0.0000    0.5000    0.0000
  band No.  band energies     occupation
    111       2.7305      1.00000
    112       2.8883      1.00000
    113       6.7317      0.00000
    114      10.4539      0.00000
 k-point     4 :       0.3333    0.5000    0.0000
  band No.  band energies     occupation
    111       2.7605      1.00000
    112       2.8197      1.00000
    113       6.6877      0.00000
    114      11.2714      0.00000
 k-point     5 :       0.0000    0.0000    0.5000
  band No.  band energies     occupation
    111       2.5021      1.00000
    112       2.7067      1.00000
    113       6.7249      0.00000
    114       9.8908      0.00000
 k-point     6 :       0.3333    0.0000    0.5000
  band No.  band energies     occupation
    111       2.5766      1.00000
    112       2.7678      1.00000
    113       6.6725      0.00000
    114      10.8047      0.00000
 k-point     7 :       0.0000    0.5000    0.5000
  band No.  band energies     occupation
    111       2.6916      1.00000
    112       2.8578      1.00000
    113       6.7323      0.00000
    114      10.7031      0.00000
 k-point     8 :       0.3333    0.5000    0.5000
  band No.  band energies     occupation
    111       2.7182      1.00000
    112       2.8036      1.00000
    113       6.6861      0.00000
    114      11.4176      0.00000
 k-point     9 :       0.5000   -0.5000    0.0000
  band No.  band energies     occupation
    111       2.7756      1.00000
    112       2.8211      1.00000
    113       6.6929      0.00000
    114      11.3660      0.00000
 k-point    10 :      -0.5000    0.0000    0.5000
  band No.  band energies     occupation
    111       2.7502      1.00000
    112       2.7710      1.00000
    113       6.6785      0.00000
    114      11.3254      0.00000
 spin component 2
 k-point     1 :       0.0000    0.0000    0.0000
  band No.  band energies     occupation
    108       2.4931      1.00000
    109       2.6799      1.00000
    110       6.4995      0.00000
    111       6.6312      0.00000
 k-point     2 :       0.3333    0.0000    0.0000
  band No.  band energies     occupation
    108       2.6805      1.00000
    109       2.7542      1.00000
    110       6.4851      0.00000
    111       6.6976      0.00000
 k-point     3 :       0.0000    0.5000    0.0000
  band No.  band energies     occupation
    108       2.4134      1.00000
    109       2.7608      1.00000
    110       6.9154      0.00000
    111       7.0152      0.00000
 k-point     4 :       0.3333    0.5000    0.0000
  band No.  band energies     occupation
    108       2.8688      1.00000
    109       2.9297      1.00000
    110       6.9271      0.00000
    111       7.0162      0.00000
 k-point     5 :       0.0000    0.0000    0.5000
  band No.  band energies     occupation
    108       2.4778      1.00000
    109       2.6870      1.00000
    110       6.5039      0.00000
    111       6.6604      0.00000
 k-point     6 :       0.3333    0.0000    0.5000
  band No.  band energies     occupation
    108       2.6821      1.00000
    109       2.7718      1.00000
    110       6.4970      0.00000
    111       6.6921      0.00000
 k-point     7 :       0.0000    0.5000    0.5000
  band No.  band energies     occupation
    108       2.5709      1.00000
    109       2.6017      1.00000
    110       6.9279      0.00000
    111       7.0390      0.00000
 k-point     8 :       0.3333    0.5000    0.5000
  band No.  band energies     occupation
    108       2.7652      1.00000
    109       2.9662      1.00000
    110       6.9281      0.00000
    111       7.0259      0.00000
 k-point     9 :       0.5000   -0.5000    0.0000
  band No.  band energies     occupation
    108       2.9868      1.00000
    109       3.0715      1.00000
    110       6.9296      0.00000
    111       7.0169      0.00000
 k-point    10 :      -0.5000    0.0000    0.5000
  band No.  band energies     occupation
    108       2.7373      1.00000
    109       2.8254      1.00000
    110       6.4956      0.00000
    111       6.7035      0.00000
```

The valence top lies at (0.5, -0.5, 0) in spin 2 and the conduction bottom at (0.333, 0, 0) in spin 2, so the gap is 6.4851 − 3.0715 = 3.414 eV. Among these points the least direct gap is 3.670 eV, at (-0.5, 0, 0.5). At the same settings the hybrid thus changes the gap by +1.167 eV. Those settings, with no rVV10, a lower cutoff and fewer points, take the gap from r²SCAN+rVV10+U's 2.252 to 2.247 eV, which no error bar here covers. Against the gap of the spectrum's own bands, HSE06's lies 3.4136 − 2.2522 = 1.1614 eV higher. Moving all their empty levels up by that puts their least direct gap at 2.519 + 1.161 = 3.68 eV.

These are the gaps within each spin, from the levels of those two runs.

| Spin | r²SCAN+U (eV) | HSE06 (eV) | Change |
| --- | --- | --- | --- |
| 1 | 2.585 | 3.784 | +1.199 |
| 2 | 2.247 | 3.414 | +1.167 |

For an error bar both were run again on a 2×2×1 mesh. First r²SCAN+U, then HSE06:

```
 spin component 2
 k-point     4 :       0.5000    0.5000    0.0000
  band No.  band energies     occupation
    108       3.7683      1.00000
    109       3.8512      1.00000
    110       6.4866      0.00000
    111       6.5925      0.00000
 spin component 2
 k-point     2 :       0.5000    0.0000    0.0000
  band No.  band energies     occupation
    108       3.5340      1.00000
    109       3.5930      1.00000
    110       6.0929      0.00000
    111       6.3190      0.00000
```

```
 spin component 2
 k-point     4 :       0.5000    0.5000    0.0000
  band No.  band energies     occupation
    108       2.9853      1.00000
    109       3.0703      1.00000
    110       6.9322      0.00000
    111       7.0201      0.00000
 spin component 2
 k-point     2 :       0.5000    0.0000    0.0000
  band No.  band energies     occupation
    108       2.7544      1.00000
    109       2.8236      1.00000
    110       6.4858      0.00000
    111       6.7178      0.00000
```

Here the gaps are 6.0929 − 3.8512 = 2.242 eV and 6.4858 − 3.0703 = 3.416 eV, so the hybrid's change is +1.174 eV. HSE06's gaps on the two meshes differ by |3.4136 − 3.4155| = 0.0019 eV.

Spin–orbit coupling was left out, since without a U no p, d or f shell of arsenic or a heavier element makes up 5% of either band edge.

#### Which transitions are allowed

A transition's oscillator strength along an axis is f = ΔE |r|² / (ħ²/2m), with r the dipole between its two states, read from VASP's file WAVEDER. It is added up over degenerate levels, for one spin. ħ²/2m is 3.810 eV Å². Here and below, physical constants are CODATA's. V1 is the highest filled band and C1 the lowest empty one. Here a transition counts as allowed if f reaches 0.05 along some axis, as forbidden if it stays under 0.001, and as weak in between. These are the lowest at the points of the further run, among those from at most the 11 highest filled bands to at most the 7 lowest empty ones, with r²SCAN+rVV10+U's own energies.

At (0.4, 0, 0.333):

| ΔE (eV) | Spin | From | To | r² along x, y, z (Å²) | f along x | f along y | f along z | Kind |
| --- | --- | --- | --- | --- | --- | --- | --- | --- |
| 2.519 | 2 | V1 (O p 51% and Cu d 46%) | C1 (Cu d 86%) | 0.0007, 0.0001, 0.0099 | 0.0005 | 0.0000 | 0.0065 | weak |
| 2.598 | 2 | V2 (O p 61% and Cu d 36%) | C1 (Cu d 86%) | 0.0075, 0.0003, 0.0136 | 0.0051 | 0.0002 | 0.0093 | weak |
| 2.726 | 2 | V1 (O p 51% and Cu d 46%) | C2 (Cu d 81% and O p 15%) | 0.0010, 0.0004, 0.0015 | 0.0007 | 0.0003 | 0.0011 | weak |
| 2.749 | 2 | V3 (O p 55% and Cu d 42%) | C1 (Cu d 86%) | 0.0065, 0.0003, 0.0112 | 0.0047 | 0.0003 | 0.0081 | weak |
| 2.768 | 1 | V1 (O p 75% and Cu d 23%) | C1 (Cu d 80% and O p 16%) | 0.0021, 0.0020, 0.0057 | 0.0015 | 0.0014 | 0.0041 | weak |
| 2.805 | 2 | V2 (O p 61% and Cu d 36%) | C2 (Cu d 81% and O p 15%) | 0.0004, 0.0094, 0.0001 | 0.0003 | 0.0069 | 0.0001 | weak |
| 2.826 | 2 | V4 (O p 69% and Cu d 29%) | C1 (Cu d 86%) | 0.0007, 0.0039, 0.0000 | 0.0005 | 0.0029 | 0.0000 | weak |
| 2.860 | 1 | V2 (O p 76% and Cu d 21%) | C1 (Cu d 80% and O p 16%) | 0.0022, 0.0000, 0.0301 | 0.0016 | 0.0000 | 0.0226 | weak |
| 2.866 | 2 | V5 (O p 67% and Cu d 31%) | C1 (Cu d 86%) | 0.0016, 0.0022, 0.0170 | 0.0012 | 0.0017 | 0.0128 | weak |
| 2.928 | 2 | V1 (O p 51% and Cu d 46%) | C3 (Cu d 84%) | 0.0195, 0.0000, 0.0204 | 0.0150 | 0.0000 | 0.0157 | weak |
| 2.932 | 1 | V3 (O p 81% and Cu d 17%) | C1 (Cu d 80% and O p 16%) | 0.0282, 0.0018, 0.0191 | 0.0217 | 0.0014 | 0.0147 | weak |
| 2.956 | 2 | V3 (O p 55% and Cu d 42%) | C2 (Cu d 81% and O p 15%) | 0.0000, 0.0069, 0.0083 | 0.0000 | 0.0053 | 0.0065 | weak |

At (0.5, -0.5, 0):

| ΔE (eV) | Spin | From | To | r² along x, y, z (Å²) | f along x | f along y | f along z | Kind |
| --- | --- | --- | --- | --- | --- | --- | --- | --- |
| 2.647 | 2 | V1 (O p 54% and Cu d 43%) | C1 (Cu d 80% and O p 16%) | 0.0000, 0.0000, 0.0000 | 0.0000 | 0.0000 | 0.0000 | forbidden |
| 2.722 | 1 | V1 (O p 82% and Cu d 16%) | C1 (Cu d 79% and O p 17%) | 0.0000, 0.0000, 0.0000 | 0.0000 | 0.0000 | 0.0000 | forbidden |
| 2.734 | 2 | V2 (O p 62% and Cu d 36%) | C1 (Cu d 80% and O p 16%) | 0.0004, 0.0101, 0.0285 | 0.0003 | 0.0072 | 0.0204 | weak |
| 2.751 | 2 | V1 (O p 54% and Cu d 43%) | C2 (Cu d 77% and O p 21%) | 0.0007, 0.0106, 0.0359 | 0.0005 | 0.0076 | 0.0259 | weak |
| 2.781 | 1 | V2 (O p 73% and Cu d 25%) | C1 (Cu d 79% and O p 17%) | 0.0000, 0.0000, 0.0000 | 0.0000 | 0.0000 | 0.0000 | forbidden |
| 2.816 | 1 | V3 (O p 71% and Cu d 27%) | C1 (Cu d 79% and O p 17%) | 0.0555, 0.0069, 0.0000 | 0.0410 | 0.0051 | 0.0000 | weak |
| 2.838 | 2 | V2 (O p 62% and Cu d 36%) | C2 (Cu d 77% and O p 21%) | 0.0000, 0.0000, 0.0000 | 0.0000 | 0.0000 | 0.0000 | forbidden |
| 2.939 | 2 | V1 (O p 54% and Cu d 43%) | C3 (Cu d 82% and O p 15%) | 0.0000, 0.0000, 0.0000 | 0.0000 | 0.0000 | 0.0000 | forbidden |
| 2.975 | 2 | V3 (O p 55% and Cu d 42%) | C1 (Cu d 80% and O p 16%) | 0.0000, 0.0000, 0.0000 | 0.0000 | 0.0000 | 0.0000 | forbidden |
| 2.990 | 1 | V4 (O p 70% and Cu d 28%) | C1 (Cu d 79% and O p 17%) | 0.0000, 0.0000, 0.0000 | 0.0000 | 0.0000 | 0.0000 | forbidden |
| 3.026 | 2 | V2 (O p 62% and Cu d 36%) | C3 (Cu d 82% and O p 15%) | 0.0036, 0.0028, 0.0200 | 0.0028 | 0.0023 | 0.0159 | weak |
| 3.030 | 2 | V4 (O p 56% and Cu d 42%) | C1 (Cu d 80% and O p 16%) | 0.0181, 0.0001, 0.0041 | 0.0144 | 0.0001 | 0.0032 | weak |

At (-0.5, 0, 0.5):

| ΔE (eV) | Spin | From | To | r² along x, y, z (Å²) | f along x | f along y | f along z | Kind |
| --- | --- | --- | --- | --- | --- | --- | --- | --- |
| 2.519 | 2 | V1 (O p 51% and Cu d 46%) | C1 (Cu d 86%) | 0.0000, 0.0000, 0.0000 | 0.0000 | 0.0000 | 0.0000 | forbidden |
| 2.603 | 2 | V2 (Cu d 49% and O p 47%) | C1 (Cu d 86%) | 0.0001, 0.0002, 0.0293 | 0.0001 | 0.0001 | 0.0200 | weak |
| 2.669 | 2 | V3 (O p 60% and Cu d 37%) | C1 (Cu d 86%) | 0.0000, 0.0000, 0.0000 | 0.0000 | 0.0000 | 0.0000 | forbidden |
| 2.719 | 2 | V1 (O p 51% and Cu d 46%) | C2 (Cu d 81% and O p 15%) | 0.0003, 0.0006, 0.0002 | 0.0002 | 0.0004 | 0.0001 | forbidden |
| 2.783 | 1 | V1 (O p 75% and Cu d 23%) | C1 (Cu d 80% and O p 16%) | 0.0022, 0.0003, 0.0335 | 0.0016 | 0.0002 | 0.0245 | weak |
| 2.785 | 1 | V2 (O p 75% and Cu d 23%) | C1 (Cu d 80% and O p 16%) | 0.0000, 0.0000, 0.0000 | 0.0000 | 0.0000 | 0.0000 | forbidden |
| 2.798 | 2 | V4 (O p 78% and Cu d 20%) | C1 (Cu d 86%) | 0.0000, 0.0000, 0.0000 | 0.0000 | 0.0000 | 0.0000 | forbidden |
| 2.803 | 2 | V2 (Cu d 49% and O p 47%) | C2 (Cu d 81% and O p 15%) | 0.0000, 0.0000, 0.0000 | 0.0000 | 0.0000 | 0.0000 | forbidden |
| 2.807 | 2 | V5 (O p 58% and Cu d 39%) | C1 (Cu d 86%) | 0.0024, 0.0024, 0.0027 | 0.0018 | 0.0018 | 0.0020 | weak |
| 2.870 | 2 | V3 (O p 60% and Cu d 37%) | C2 (Cu d 81% and O p 15%) | 0.0177, 0.0229, 0.0052 | 0.0133 | 0.0173 | 0.0039 | weak |
| 2.928 | 2 | V1 (O p 51% and Cu d 46%) | C3 (Cu d 84%) | 0.0000, 0.0000, 0.0000 | 0.0000 | 0.0000 | 0.0000 | forbidden |
| 2.947 | 1 | V3 (O p 80% and Cu d 19%) | C1 (Cu d 80% and O p 16%) | 0.0173, 0.0051, 0.0705 | 0.0134 | 0.0040 | 0.0545 | allowed |

At Γ:

| ΔE (eV) | Spin | From | To | r² along x, y, z (Å²) | f along x | f along y | f along z | Kind |
| --- | --- | --- | --- | --- | --- | --- | --- | --- |
| 2.633 | 2 | V1 (O p 84% and Cu d 14%) | C1 (Cu d 87%) | 0.0000, 0.0000, 0.0000 | 0.0000 | 0.0000 | 0.0000 | forbidden |
| 2.772 | 2 | V1 (O p 84% and Cu d 14%) | C2 (Cu d 82% and O p 13%) | 0.0283, 0.1169, 0.0063 | 0.0206 | 0.0850 | 0.0046 | allowed |
| 2.821 | 2 | V2 (O p 78% and Cu d 21%) | C1 (Cu d 87%) | 0.0004, 0.0025, 0.0372 | 0.0003 | 0.0018 | 0.0275 | weak |
| 2.903 | 1 | V1 (O p 79% and Cu d 19%) | C1 (Cu d 82% and O p 15%) | 0.0000, 0.0000, 0.0000 | 0.0000 | 0.0000 | 0.0000 | forbidden |
| 2.929 | 1 | V2 (O p 90%) | C1 (Cu d 82% and O p 15%) | 0.0058, 0.0053, 0.0013 | 0.0045 | 0.0041 | 0.0010 | weak |
| 2.960 | 2 | V2 (O p 78% and Cu d 21%) | C2 (Cu d 82% and O p 13%) | 0.0000, 0.0000, 0.0000 | 0.0000 | 0.0000 | 0.0000 | forbidden |
| 2.969 | 2 | V3 (O p 63% and Cu d 34%) | C1 (Cu d 87%) | 0.0000, 0.0000, 0.0000 | 0.0000 | 0.0000 | 0.0000 | forbidden |
| 2.971 | 2 | V1 (O p 84% and Cu d 14%) | C3 (Cu d 86%) | 0.0000, 0.0000, 0.0000 | 0.0000 | 0.0000 | 0.0000 | forbidden |
| 3.108 | 2 | V3 (O p 63% and Cu d 34%) | C2 (Cu d 82% and O p 13%) | 0.0128, 0.0136, 0.0220 | 0.0104 | 0.0111 | 0.0180 | weak |
| 3.115 | 2 | V4 (O p 62% and Cu d 35%) | C1 (Cu d 87%) | 0.0023, 0.0061, 0.0002 | 0.0019 | 0.0050 | 0.0001 | weak |
| 3.118 | 2 | V1 (O p 84% and Cu d 14%) | C4 (Cu d 81% and O p 15%) | 0.0150, 0.0453, 0.0577 | 0.0123 | 0.0371 | 0.0472 | weak |
| 3.159 | 2 | V2 (O p 78% and Cu d 21%) | C3 (Cu d 86%) | 0.0111, 0.0032, 0.0120 | 0.0092 | 0.0027 | 0.0100 | weak |

The lowest transition, at (0.4, 0, 0.333), goes from O p 51% and Cu d 46% to Cu d 86%. It is weak, with f = 0.007 along z. The lowest allowed one at the points listed lies 0.253 eV higher, at Γ.

#### The spectrum

These are rows of VASP's imaginary part, every 0.1 eV and then every 0.5, on the 5×4×3 mesh, from just under the gap, before any shift.

```
  frequency dependent IMAGINARY DIELECTRIC FUNCTION (independent particle, no local field effects) density-density
     E(ev)      X         Y         Z
    2.300000    0.000007    0.000005    0.000074
    2.400000    0.000361    0.000367    0.002771
    2.500000    0.007073    0.005927    0.021455
    2.600000    0.066191    0.039787    0.084201
    2.700000    0.232600    0.163810    0.253497
    2.800000    0.430200    0.364877    0.476288
    2.900000    0.627848    0.523097    0.653664
    3.000000    0.651710    0.604968    0.787646
    3.100000    0.709381    0.771275    0.951378
    3.200000    0.904787    0.932086    1.033177
    3.300000    0.916317    1.000417    1.034548
    3.400000    0.888103    1.122729    1.067118
    3.500000    0.732746    1.108856    1.129176
    3.600000    0.561704    0.937653    1.103583
    3.700000    0.550061    0.910276    1.082030
    3.800000    0.596984    1.014196    1.257025
    3.900000    0.528464    1.120418    1.293625
    4.000000    0.555066    0.922384    1.315818
    4.100000    0.678742    0.991835    1.532633
    4.200000    0.669719    1.186004    1.566646
    4.300000    0.569839    1.215426    1.701905
    4.400000    0.486768    0.967398    1.807522
    4.500000    0.400228    0.929311    1.421055
    4.600000    0.362455    1.204954    1.041893
    4.700000    0.353048    1.140887    0.898948
    4.800000    0.316418    0.738713    0.795128
    4.900000    0.321126    0.680738    0.863369
    5.000000    0.327141    0.766822    0.987695
    5.100000    0.280111    0.906098    0.876756
    5.200000    0.243268    0.893569    0.666625
    5.300000    0.256012    0.879388    0.602145
    5.400000    0.315713    0.879670    0.636488
    5.500000    0.336318    0.883701    0.685374
    5.600000    0.289112    0.905437    0.704231
    5.700000    0.270501    0.855713    0.766304
    5.800000    0.291187    0.654557    0.716646
    5.900000    0.361924    0.562384    0.683923
    6.000000    0.363706    0.555853    0.679982
    6.100000    0.341638    0.493389    0.577432
    6.200000    0.388924    0.513115    0.606947
    6.300000    0.443236    0.680700    0.742639
    6.400000    0.527246    0.726800    0.790067
    6.500000    0.735137    0.675363    0.876259
    6.600000    0.834834    0.716196    1.040970
    6.700000    0.716430    0.893077    1.089548
    6.800000    0.634060    0.866798    1.179160
    6.900000    0.624966    0.795976    1.152956
    7.000000    0.620228    0.820776    0.991441
    7.100000    0.635558    0.835033    1.018198
    7.200000    0.685665    0.891923    1.009068
    7.300000    0.729075    0.943150    0.923050
    7.400000    0.962794    0.999017    0.950473
    7.500000    1.088877    1.072320    1.004132
    7.600000    1.134106    1.013223    1.130279
    7.700000    1.195512    0.978687    1.209414
    7.800000    1.283386    1.056718    1.182866
    7.900000    1.446135    1.159139    1.237716
    8.000000    1.692313    1.277698    1.397415
    8.100000    1.839888    1.466630    1.435250
    8.200000    1.949750    1.588487    1.535478
    8.300000    2.010794    1.808259    1.701761
    8.400000    2.156101    1.827079    1.774815
    8.500000    2.163219    1.792158    1.889565
    8.600000    2.214685    1.780727    1.949329
    8.700000    2.334645    1.743417    1.952436
    8.800000    2.454675    1.671739    1.946560
    8.900000    2.549782    1.767129    2.075521
    9.000000    2.574202    1.789419    2.343908
    9.100000    2.607780    1.848208    2.430247
    9.200000    2.687796    2.048918    2.458784
    9.300000    2.698691    2.133874    2.579440
    9.400000    2.669039    2.210572    2.705592
    9.500000    2.657058    2.257210    2.871388
    9.600000    2.577178    2.247964    2.859241
    9.700000    2.692565    2.338895    3.048910
    9.800000    2.840375    2.481967    3.281649
    9.900000    2.957575    2.671197    3.292032
   10.000000    3.059734    2.699519    3.341456
   10.100000    3.041436    2.623171    3.254561
   10.200000    2.974415    2.697454    3.137552
   10.300000    3.023062    2.731202    3.197596
   10.400000    3.103502    2.737334    3.247540
   10.500000    3.114006    2.731868    3.222709
   10.600000    3.085295    2.672283    3.138822
   10.700000    3.232809    2.590177    3.070691
   10.800000    3.267875    2.637886    3.073027
   10.900000    3.304939    2.664820    3.087252
   11.000000    3.391826    2.675767    3.205377
   11.100000    3.404547    2.711474    3.225091
   11.200000    3.384926    2.629315    3.153720
   11.300000    3.447090    2.583743    3.209849
   11.400000    3.437181    2.602106    3.366787
   11.500000    3.483427    2.627053    3.445187
   11.600000    3.455936    2.642687    3.497513
   11.700000    3.350299    2.712379    3.513243
   11.800000    3.214727    2.710391    3.484104
   11.900000    3.128736    2.686074    3.413107
   12.000000    3.010221    2.636392    3.309543
   12.100000    2.911225    2.641453    3.223489
   12.200000    2.980960    2.588204    3.177424
   12.300000    2.990769    2.599841    3.193462
   12.400000    2.862215    2.602375    3.131676
   12.500000    2.845142    2.601490    3.006248
   13.000000    2.732260    2.543666    2.801846
   13.500000    2.675590    2.434402    2.514888
   14.000000    2.594037    2.598865    2.494772
   14.500000    2.506001    2.502300    2.365332
   15.000000    2.324339    2.388297    2.289075
   15.500000    2.294161    2.544745    2.335453
   16.000000    2.212920    2.556711    2.126078
   16.500000    2.090329    2.538059    2.050565
   17.000000    2.038128    2.325012    2.184504
   17.500000    2.020830    2.142747    2.198990
   18.000000    2.080308    2.047609    2.021589
   18.500000    1.899838    2.047197    1.853560
   19.000000    1.715039    1.888447    1.773361
   19.500000    1.481403    1.673227    1.593108
   20.000000    1.435265    1.528994    1.544101
   20.500000    1.344516    1.364191    1.547333
   21.000000    1.195436    1.251461    1.381727
   21.500000    1.129598    1.134203    1.199139
   22.000000    1.026799    1.038517    1.113431
   22.500000    1.005860    0.981739    0.975794
   23.000000    0.923908    0.929074    1.002417
   23.500000    0.797136    0.871187    0.902741
```

Every transition under 30 eV was moved up by the 1.161 eV that brings the gap to HSE06's, with its dipole kept, and ε₁ was found again. That takes the mean static permittivity from 3.23 to 2.98, with principal values from 2.87 to 3.10.

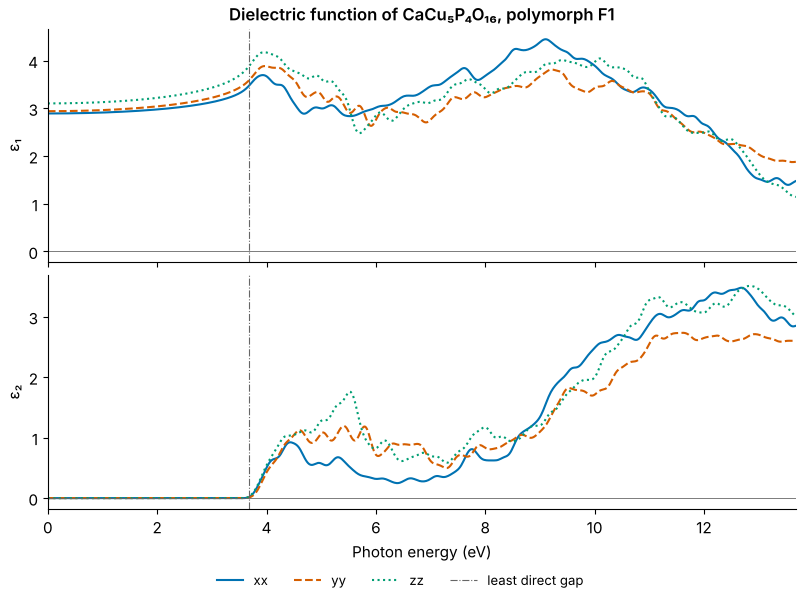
The real (top) and imaginary (bottom) diagonal parts of the dielectric tensor from independent transitions in r²SCAN+rVV10+U, moved up by 1.16 eV to HSE06's gap, smoothed by 0.05 eV.

The table gives the tensor that results, in the axes above, each value as a mean over 0.02 eV. The complex index is n + ik = √ε, the absorption coefficient is α = 4πk/λ, and the reflectance face on is |(√ε − 1)/(√ε + 1)|². In the table n, k and α are those of the mean of the tensor's diagonal, and R is the mean over its three principal polarisations.

| Energy (eV) | ε₁ xx | ε₁ yy | ε₁ zz | ε₁ xy | ε₁ xz | ε₁ yz | ε₂ xx | ε₂ yy | ε₂ zz | ε₂ xy | ε₂ xz | ε₂ yz | n | k | α (1/µm) | R (%) |
| --- | --- | --- | --- | --- | --- | --- | --- | --- | --- | --- | --- | --- | --- | --- | --- | --- |
| 0.0 | 2.89 | 2.94 | 3.10 | -0.04 | -0.01 | -0.01 | 0.00 | 0.00 | 0.00 | 0.00 | 0.00 | 0.00 | 1.726 | 0.000 | 0.00 | 7.1 |
| 0.5 | 2.90 | 2.95 | 3.11 | -0.04 | -0.01 | -0.01 | 0.00 | 0.00 | 0.00 | 0.00 | 0.00 | 0.00 | 1.727 | 0.000 | 0.00 | 7.1 |
| 1.0 | 2.91 | 2.96 | 3.13 | -0.04 | -0.01 | -0.01 | 0.00 | 0.00 | 0.00 | 0.00 | 0.00 | 0.00 | 1.732 | 0.000 | 0.00 | 7.2 |
| 1.5 | 2.94 | 2.99 | 3.16 | -0.04 | -0.01 | -0.01 | 0.00 | 0.00 | 0.00 | 0.00 | 0.00 | 0.00 | 1.741 | 0.000 | 0.00 | 7.3 |
| 2.0 | 2.98 | 3.04 | 3.22 | -0.04 | -0.01 | 0.00 | 0.00 | 0.00 | 0.00 | 0.00 | 0.00 | 0.00 | 1.755 | 0.000 | 0.00 | 7.5 |
| 2.5 | 3.04 | 3.11 | 3.30 | -0.05 | -0.01 | 0.00 | 0.00 | 0.00 | 0.00 | 0.00 | 0.00 | 0.00 | 1.775 | 0.000 | 0.00 | 7.8 |
| 2.7 | 3.07 | 3.15 | 3.35 | -0.05 | -0.01 | 0.00 | 0.00 | 0.00 | 0.00 | 0.00 | 0.00 | 0.00 | 1.785 | 0.000 | 0.00 | 7.9 |
| 2.8 | 3.09 | 3.17 | 3.37 | -0.05 | -0.01 | 0.00 | 0.00 | 0.00 | 0.00 | 0.00 | 0.00 | 0.00 | 1.791 | 0.000 | 0.00 | 8.0 |
| 2.9 | 3.11 | 3.19 | 3.40 | -0.05 | -0.01 | 0.00 | 0.00 | 0.00 | 0.00 | 0.00 | 0.00 | 0.00 | 1.798 | 0.000 | 0.00 | 8.1 |
| 3.0 | 3.13 | 3.22 | 3.43 | -0.05 | -0.01 | 0.00 | 0.00 | 0.00 | 0.00 | 0.00 | 0.00 | 0.00 | 1.806 | 0.000 | 0.00 | 8.2 |
| 3.1 | 3.15 | 3.25 | 3.47 | -0.06 | -0.01 | 0.00 | 0.00 | 0.00 | 0.00 | 0.00 | 0.00 | 0.00 | 1.814 | 0.000 | 0.00 | 8.4 |
| 3.2 | 3.18 | 3.29 | 3.51 | -0.06 | -0.01 | 0.01 | 0.00 | 0.00 | 0.00 | 0.00 | 0.00 | 0.00 | 1.824 | 0.000 | 0.00 | 8.5 |
| 3.3 | 3.22 | 3.32 | 3.55 | -0.06 | -0.01 | 0.01 | 0.00 | 0.00 | 0.00 | 0.00 | 0.00 | 0.00 | 1.835 | 0.000 | 0.00 | 8.7 |
| 3.4 | 3.26 | 3.37 | 3.61 | -0.06 | -0.01 | 0.01 | 0.00 | 0.00 | 0.00 | 0.00 | 0.00 | 0.00 | 1.848 | 0.000 | 0.00 | 8.9 |
| 3.5 | 3.31 | 3.43 | 3.68 | -0.07 | -0.01 | 0.02 | 0.00 | 0.00 | 0.00 | 0.00 | 0.00 | 0.00 | 1.864 | 0.000 | 0.00 | 9.1 |
| 3.6 | 3.38 | 3.50 | 3.78 | -0.07 | 0.00 | 0.02 | 0.00 | 0.00 | 0.00 | 0.00 | 0.00 | 0.00 | 1.885 | 0.000 | 0.00 | 9.4 |
| 3.7 | 3.50 | 3.61 | 3.91 | -0.08 | 0.01 | 0.04 | 0.02 | 0.01 | 0.04 | 0.00 | 0.01 | 0.01 | 1.915 | 0.006 | 0.24 | 9.9 |
| 3.8 | 3.64 | 3.75 | 4.07 | -0.08 | 0.00 | 0.05 | 0.13 | 0.07 | 0.14 | -0.02 | 0.03 | 0.02 | 1.954 | 0.029 | 1.11 | 10.4 |
| 3.9 | 3.70 | 3.88 | 4.18 | -0.06 | -0.02 | 0.05 | 0.30 | 0.24 | 0.34 | 0.01 | 0.05 | 0.06 | 1.981 | 0.075 | 2.95 | 10.9 |
| 4.0 | 3.69 | 3.89 | 4.17 | -0.13 | -0.06 | 0.02 | 0.51 | 0.43 | 0.55 | 0.01 | 0.05 | 0.07 | 1.983 | 0.125 | 5.09 | 11.0 |
| 4.1 | 3.55 | 3.84 | 4.13 | -0.14 | -0.08 | -0.01 | 0.65 | 0.56 | 0.71 | -0.06 | 0.04 | 0.09 | 1.967 | 0.162 | 6.74 | 10.9 |
| 4.2 | 3.48 | 3.86 | 4.09 | -0.06 | -0.15 | -0.05 | 0.65 | 0.66 | 0.84 | -0.10 | 0.00 | 0.01 | 1.961 | 0.183 | 7.78 | 10.8 |
| 4.3 | 3.50 | 3.82 | 3.98 | -0.02 | -0.11 | 0.08 | 0.79 | 0.85 | 1.02 | -0.03 | -0.12 | 0.00 | 1.954 | 0.227 | 9.88 | 10.9 |
| 4.4 | 3.30 | 3.68 | 3.82 | -0.09 | -0.01 | 0.08 | 0.94 | 0.96 | 1.03 | 0.01 | -0.12 | 0.17 | 1.915 | 0.255 | 11.38 | 10.5 |
| 4.5 | 3.11 | 3.61 | 3.78 | -0.11 | 0.03 | -0.09 | 0.91 | 1.04 | 1.04 | -0.05 | -0.10 | 0.20 | 1.890 | 0.263 | 12.01 | 10.2 |
| 4.6 | 2.94 | 3.43 | 3.74 | -0.08 | 0.09 | -0.16 | 0.85 | 1.15 | 1.08 | -0.06 | -0.06 | 0.09 | 1.856 | 0.277 | 12.90 | 9.8 |
| 4.7 | 2.87 | 3.22 | 3.66 | -0.10 | 0.09 | -0.14 | 0.65 | 1.05 | 1.14 | -0.04 | 0.05 | 0.00 | 1.821 | 0.259 | 12.35 | 9.2 |
| 4.8 | 2.96 | 3.26 | 3.61 | -0.14 | 0.01 | -0.09 | 0.53 | 0.89 | 1.07 | -0.07 | 0.10 | -0.05 | 1.825 | 0.228 | 11.10 | 9.1 |
| 4.9 | 3.04 | 3.35 | 3.72 | -0.12 | -0.08 | 0.02 | 0.57 | 0.93 | 1.14 | -0.13 | 0.09 | -0.03 | 1.850 | 0.238 | 11.82 | 9.5 |
| 5.0 | 2.98 | 3.32 | 3.62 | -0.07 | -0.11 | -0.02 | 0.58 | 1.10 | 1.31 | -0.15 | 0.05 | 0.09 | 1.838 | 0.272 | 13.77 | 9.6 |
| 5.1 | 3.03 | 3.09 | 3.54 | -0.02 | -0.17 | -0.07 | 0.53 | 1.04 | 1.26 | -0.14 | 0.01 | 0.03 | 1.813 | 0.260 | 13.45 | 9.2 |
| 5.2 | 3.08 | 3.21 | 3.60 | -0.02 | -0.18 | 0.00 | 0.60 | 0.91 | 1.41 | -0.13 | -0.10 | 0.06 | 1.835 | 0.266 | 14.02 | 9.5 |
| 5.3 | 2.98 | 3.27 | 3.41 | 0.03 | -0.09 | -0.10 | 0.70 | 1.07 | 1.56 | -0.15 | -0.20 | 0.18 | 1.820 | 0.305 | 16.38 | 9.6 |
| 5.4 | 2.86 | 3.11 | 3.30 | 0.07 | 0.02 | -0.30 | 0.63 | 1.23 | 1.59 | -0.07 | -0.17 | 0.08 | 1.787 | 0.321 | 17.57 | 9.3 |
| 5.5 | 2.83 | 2.88 | 3.10 | 0.04 | 0.04 | -0.27 | 0.53 | 1.11 | 1.79 | -0.01 | -0.11 | -0.17 | 1.745 | 0.328 | 18.30 | 8.8 |
| 5.6 | 2.84 | 2.95 | 2.61 | -0.01 | 0.02 | -0.08 | 0.45 | 0.91 | 1.69 | 0.00 | -0.12 | -0.21 | 1.700 | 0.299 | 16.97 | 8.2 |
| 5.7 | 2.89 | 3.11 | 2.44 | -0.05 | 0.06 | 0.01 | 0.38 | 1.05 | 1.25 | -0.02 | -0.13 | -0.18 | 1.697 | 0.263 | 15.21 | 7.8 |
| 5.8 | 2.94 | 2.86 | 2.57 | -0.05 | 0.10 | 0.08 | 0.36 | 1.25 | 0.97 | -0.05 | -0.10 | -0.13 | 1.690 | 0.255 | 14.96 | 7.6 |
| 5.9 | 2.97 | 2.57 | 2.69 | -0.03 | 0.12 | 0.10 | 0.34 | 0.97 | 0.86 | -0.07 | -0.07 | -0.04 | 1.670 | 0.217 | 12.96 | 7.1 |
| 6.0 | 3.02 | 2.76 | 2.86 | -0.02 | 0.13 | 0.08 | 0.31 | 0.67 | 0.80 | -0.06 | 0.00 | 0.02 | 1.705 | 0.174 | 10.55 | 7.2 |
| 6.1 | 3.06 | 2.95 | 2.94 | -0.03 | 0.06 | 0.04 | 0.33 | 0.72 | 0.93 | -0.06 | 0.05 | 0.05 | 1.738 | 0.190 | 11.75 | 7.8 |
| 6.2 | 3.05 | 3.03 | 2.79 | -0.01 | 0.01 | -0.01 | 0.31 | 0.80 | 0.97 | -0.07 | -0.01 | 0.07 | 1.732 | 0.200 | 12.59 | 7.8 |
| 6.3 | 3.10 | 2.97 | 2.71 | 0.01 | 0.04 | -0.06 | 0.27 | 0.93 | 0.79 | -0.06 | -0.03 | 0.04 | 1.721 | 0.192 | 12.26 | 7.6 |
| 6.4 | 3.17 | 2.92 | 2.84 | 0.01 | 0.04 | -0.05 | 0.24 | 0.87 | 0.62 | -0.04 | -0.03 | -0.03 | 1.733 | 0.167 | 10.80 | 7.6 |
| 6.5 | 3.26 | 2.92 | 2.99 | -0.01 | 0.08 | 0.02 | 0.28 | 0.90 | 0.61 | -0.02 | -0.05 | -0.02 | 1.756 | 0.170 | 11.17 | 8.0 |
| 6.6 | 3.27 | 2.88 | 3.08 | -0.04 | 0.12 | 0.02 | 0.33 | 0.88 | 0.66 | -0.04 | 0.01 | 0.05 | 1.763 | 0.177 | 11.82 | 8.1 |
| 6.7 | 3.26 | 2.88 | 3.11 | -0.03 | 0.07 | -0.05 | 0.32 | 0.89 | 0.69 | -0.06 | 0.06 | 0.07 | 1.764 | 0.180 | 12.19 | 8.1 |
| 6.8 | 3.31 | 2.80 | 3.15 | -0.04 | 0.05 | -0.10 | 0.28 | 0.91 | 0.73 | -0.05 | 0.05 | 0.00 | 1.765 | 0.180 | 12.43 | 8.2 |
| 6.9 | 3.39 | 2.68 | 3.11 | -0.03 | 0.03 | -0.03 | 0.27 | 0.78 | 0.77 | -0.07 | 0.06 | -0.05 | 1.757 | 0.173 | 12.10 | 8.0 |
| 7.0 | 3.47 | 2.76 | 3.12 | -0.03 | 0.01 | 0.01 | 0.31 | 0.59 | 0.68 | -0.08 | 0.06 | -0.01 | 1.771 | 0.150 | 10.62 | 8.0 |
| 7.1 | 3.48 | 2.88 | 3.18 | -0.01 | 0.00 | 0.01 | 0.38 | 0.56 | 0.70 | -0.09 | 0.04 | 0.01 | 1.790 | 0.153 | 10.99 | 8.3 |
| 7.2 | 3.50 | 2.94 | 3.17 | 0.01 | 0.00 | -0.01 | 0.35 | 0.53 | 0.64 | -0.08 | 0.03 | 0.04 | 1.796 | 0.141 | 10.29 | 8.4 |
| 7.3 | 3.60 | 3.07 | 3.32 | 0.02 | 0.00 | -0.02 | 0.35 | 0.48 | 0.56 | -0.06 | 0.01 | 0.03 | 1.829 | 0.127 | 9.41 | 8.8 |
| 7.4 | 3.68 | 3.25 | 3.49 | 0.01 | 0.04 | -0.03 | 0.41 | 0.58 | 0.65 | -0.03 | 0.01 | 0.04 | 1.869 | 0.146 | 10.97 | 9.4 |
| 7.5 | 3.76 | 3.22 | 3.51 | -0.03 | 0.04 | -0.04 | 0.46 | 0.72 | 0.78 | -0.03 | 0.09 | 0.04 | 1.878 | 0.174 | 13.21 | 9.7 |
| 7.6 | 3.87 | 3.18 | 3.55 | -0.05 | -0.06 | -0.03 | 0.60 | 0.71 | 0.81 | -0.07 | 0.10 | 0.04 | 1.889 | 0.187 | 14.38 | 9.9 |
| 7.7 | 3.79 | 3.26 | 3.63 | -0.05 | -0.09 | -0.03 | 0.80 | 0.67 | 0.95 | -0.11 | 0.03 | 0.07 | 1.899 | 0.212 | 16.55 | 10.1 |
| 7.8 | 3.61 | 3.37 | 3.56 | 0.01 | -0.06 | -0.09 | 0.81 | 0.80 | 1.08 | -0.16 | -0.01 | 0.08 | 1.888 | 0.237 | 18.74 | 10.1 |
| 7.9 | 3.59 | 3.26 | 3.51 | 0.10 | -0.05 | -0.10 | 0.67 | 0.90 | 1.12 | -0.11 | 0.00 | 0.03 | 1.874 | 0.239 | 19.14 | 9.9 |
| 8.0 | 3.68 | 3.22 | 3.41 | 0.07 | -0.05 | -0.09 | 0.62 | 0.83 | 1.20 | -0.03 | -0.03 | 0.06 | 1.869 | 0.236 | 19.14 | 9.8 |
| 8.1 | 3.76 | 3.29 | 3.29 | 0.04 | -0.03 | -0.14 | 0.62 | 0.80 | 1.09 | -0.06 | -0.04 | 0.04 | 1.870 | 0.224 | 18.36 | 9.8 |
| 8.2 | 3.84 | 3.33 | 3.38 | 0.09 | -0.04 | -0.13 | 0.62 | 0.83 | 0.97 | -0.04 | -0.02 | -0.01 | 1.888 | 0.214 | 17.75 | 10.0 |
| 8.3 | 3.96 | 3.40 | 3.43 | 0.04 | -0.04 | -0.13 | 0.66 | 0.85 | 1.04 | 0.01 | -0.04 | 0.01 | 1.910 | 0.223 | 18.78 | 10.3 |
| 8.4 | 4.05 | 3.43 | 3.41 | 0.04 | -0.03 | -0.16 | 0.69 | 0.92 | 0.96 | -0.04 | -0.06 | -0.04 | 1.918 | 0.223 | 19.00 | 10.4 |
| 8.5 | 4.24 | 3.46 | 3.54 | 0.09 | 0.00 | -0.12 | 0.81 | 0.96 | 0.93 | -0.01 | -0.07 | -0.07 | 1.949 | 0.231 | 19.90 | 10.9 |
| 8.6 | 4.24 | 3.48 | 3.64 | 0.06 | 0.04 | -0.11 | 1.03 | 1.03 | 0.96 | 0.05 | -0.04 | -0.07 | 1.963 | 0.256 | 22.35 | 11.2 |
| 8.7 | 4.21 | 3.43 | 3.75 | 0.01 | 0.01 | -0.06 | 1.10 | 1.06 | 1.05 | 0.05 | 0.03 | -0.08 | 1.968 | 0.272 | 24.01 | 11.4 |
| 8.8 | 4.23 | 3.46 | 3.77 | 0.02 | -0.09 | -0.05 | 1.16 | 0.99 | 1.16 | 0.05 | 0.00 | -0.02 | 1.974 | 0.279 | 24.90 | 11.5 |
| 8.9 | 4.29 | 3.59 | 3.74 | -0.05 | -0.08 | -0.11 | 1.23 | 1.01 | 1.21 | 0.08 | -0.10 | -0.01 | 1.989 | 0.289 | 26.10 | 11.8 |
| 9.0 | 4.39 | 3.67 | 3.82 | -0.08 | 0.00 | -0.12 | 1.33 | 1.10 | 1.18 | 0.01 | -0.13 | -0.05 | 2.012 | 0.299 | 27.23 | 12.1 |
| 9.1 | 4.47 | 3.75 | 3.94 | -0.05 | 0.04 | -0.10 | 1.54 | 1.19 | 1.29 | -0.01 | -0.08 | -0.05 | 2.040 | 0.328 | 30.27 | 12.7 |
| 9.2 | 4.39 | 3.83 | 3.93 | -0.06 | 0.00 | -0.13 | 1.77 | 1.36 | 1.44 | -0.02 | -0.08 | -0.04 | 2.046 | 0.372 | 34.64 | 13.1 |
| 9.3 | 4.30 | 3.78 | 3.96 | -0.03 | 0.04 | -0.16 | 1.89 | 1.52 | 1.46 | -0.03 | -0.12 | -0.08 | 2.042 | 0.397 | 37.41 | 13.2 |
| 9.4 | 4.21 | 3.77 | 4.03 | -0.01 | 0.08 | -0.14 | 1.97 | 1.68 | 1.60 | -0.02 | -0.10 | -0.12 | 2.047 | 0.428 | 40.75 | 13.5 |
| 9.5 | 4.19 | 3.59 | 3.98 | -0.02 | 0.08 | -0.13 | 2.07 | 1.84 | 1.74 | 0.04 | -0.05 | -0.17 | 2.033 | 0.463 | 44.57 | 13.6 |
| 9.6 | 4.06 | 3.45 | 3.97 | -0.10 | 0.06 | -0.08 | 2.17 | 1.80 | 1.81 | 0.03 | -0.09 | -0.16 | 2.013 | 0.478 | 46.53 | 13.5 |
| 9.7 | 4.03 | 3.40 | 3.92 | -0.11 | 0.12 | -0.09 | 2.15 | 1.78 | 1.91 | -0.03 | -0.07 | -0.19 | 2.006 | 0.486 | 47.80 | 13.4 |
| 9.8 | 4.04 | 3.35 | 3.88 | -0.08 | 0.10 | -0.04 | 2.27 | 1.78 | 1.96 | -0.05 | -0.06 | -0.22 | 2.002 | 0.500 | 49.68 | 13.5 |
| 9.9 | 3.98 | 3.33 | 3.86 | -0.09 | 0.14 | 0.04 | 2.39 | 1.70 | 1.95 | -0.04 | -0.10 | -0.21 | 1.994 | 0.505 | 50.69 | 13.5 |
| 10.0 | 3.90 | 3.44 | 3.97 | -0.12 | 0.22 | 0.07 | 2.48 | 1.70 | 1.97 | -0.05 | -0.02 | -0.15 | 2.008 | 0.511 | 51.77 | 13.7 |
| 10.1 | 3.78 | 3.46 | 4.08 | -0.13 | 0.20 | 0.05 | 2.58 | 1.79 | 2.18 | -0.13 | 0.04 | -0.12 | 2.016 | 0.542 | 55.48 | 14.1 |
| 10.2 | 3.68 | 3.48 | 3.95 | -0.04 | 0.18 | 0.06 | 2.58 | 1.79 | 2.41 | -0.16 | 0.09 | -0.12 | 2.006 | 0.563 | 58.23 | 14.2 |
| 10.3 | 3.64 | 3.59 | 3.84 | -0.02 | 0.17 | 0.07 | 2.63 | 1.91 | 2.42 | -0.11 | 0.11 | -0.10 | 2.006 | 0.578 | 60.37 | 14.4 |
| 10.4 | 3.54 | 3.53 | 3.87 | -0.04 | 0.14 | 0.08 | 2.70 | 2.12 | 2.50 | -0.09 | 0.21 | -0.07 | 2.005 | 0.608 | 64.11 | 14.7 |
| 10.5 | 3.41 | 3.44 | 3.83 | -0.07 | 0.00 | 0.08 | 2.69 | 2.15 | 2.62 | -0.10 | 0.23 | -0.04 | 1.989 | 0.625 | 66.55 | 14.7 |
| 10.6 | 3.38 | 3.40 | 3.81 | -0.05 | -0.07 | 0.06 | 2.67 | 2.24 | 2.78 | -0.15 | 0.11 | 0.01 | 1.986 | 0.645 | 69.30 | 14.9 |
| 10.7 | 3.32 | 3.32 | 3.64 | -0.02 | 0.02 | -0.02 | 2.63 | 2.26 | 2.88 | -0.14 | 0.08 | 0.01 | 1.966 | 0.659 | 71.52 | 14.8 |
| 10.8 | 3.40 | 3.34 | 3.65 | -0.05 | -0.05 | -0.03 | 2.61 | 2.27 | 2.90 | -0.14 | 0.15 | -0.06 | 1.974 | 0.657 | 71.89 | 14.9 |
| 10.9 | 3.45 | 3.36 | 3.61 | -0.02 | -0.10 | 0.06 | 2.75 | 2.39 | 3.16 | -0.22 | 0.04 | -0.06 | 1.989 | 0.695 | 76.76 | 15.5 |
| 11.0 | 3.40 | 3.33 | 3.35 | 0.07 | -0.03 | 0.03 | 2.88 | 2.55 | 3.29 | -0.20 | 0.01 | 0.04 | 1.975 | 0.736 | 82.08 | 15.9 |
| 11.1 | 3.29 | 3.15 | 3.18 | 0.07 | -0.03 | -0.06 | 3.01 | 2.71 | 3.30 | -0.12 | 0.04 | 0.01 | 1.949 | 0.771 | 86.75 | 16.1 |
| 11.2 | 3.12 | 2.96 | 2.97 | 0.01 | -0.04 | -0.05 | 3.07 | 2.66 | 3.34 | -0.14 | 0.02 | -0.05 | 1.909 | 0.792 | 89.90 | 16.0 |
| 11.3 | 3.01 | 2.96 | 2.80 | 0.04 | -0.04 | -0.01 | 3.00 | 2.63 | 3.19 | -0.21 | 0.01 | -0.04 | 1.880 | 0.782 | 89.51 | 15.6 |
| 11.4 | 3.01 | 2.88 | 2.85 | 0.11 | -0.01 | -0.05 | 2.99 | 2.72 | 3.14 | -0.20 | -0.05 | 0.02 | 1.879 | 0.786 | 90.82 | 15.6 |
| 11.5 | 2.99 | 2.76 | 2.79 | 0.13 | 0.05 | -0.11 | 3.05 | 2.73 | 3.22 | -0.18 | 0.02 | -0.04 | 1.868 | 0.803 | 93.56 | 15.8 |
| 11.6 | 2.90 | 2.67 | 2.65 | 0.16 | -0.03 | -0.08 | 3.12 | 2.74 | 3.25 | -0.20 | 0.02 | -0.07 | 1.848 | 0.822 | 96.59 | 15.9 |
| 11.7 | 2.82 | 2.56 | 2.52 | 0.26 | 0.02 | -0.10 | 3.10 | 2.72 | 3.19 | -0.17 | -0.03 | -0.08 | 1.820 | 0.825 | 97.86 | 15.7 |
| 11.8 | 2.86 | 2.48 | 2.48 | 0.29 | 0.05 | -0.12 | 3.12 | 2.63 | 3.10 | -0.06 | -0.01 | -0.11 | 1.809 | 0.816 | 97.60 | 15.5 |
| 11.9 | 2.75 | 2.52 | 2.49 | 0.26 | 0.09 | -0.11 | 3.28 | 2.61 | 3.08 | -0.01 | 0.03 | -0.18 | 1.808 | 0.826 | 99.68 | 15.6 |
| 12.0 | 2.66 | 2.49 | 2.49 | 0.27 | 0.09 | -0.04 | 3.25 | 2.65 | 3.05 | 0.04 | 0.08 | -0.19 | 1.799 | 0.830 | 100.97 | 15.5 |
| 12.1 | 2.62 | 2.43 | 2.53 | 0.22 | 0.03 | -0.04 | 3.36 | 2.67 | 3.14 | 0.11 | 0.14 | -0.17 | 1.801 | 0.848 | 104.00 | 15.8 |
| 12.2 | 2.45 | 2.38 | 2.42 | 0.19 | -0.04 | -0.06 | 3.42 | 2.69 | 3.24 | 0.14 | 0.13 | -0.20 | 1.783 | 0.873 | 107.99 | 16.1 |
| 12.3 | 2.33 | 2.27 | 2.30 | 0.13 | -0.09 | -0.01 | 3.37 | 2.68 | 3.19 | 0.20 | 0.08 | -0.27 | 1.753 | 0.879 | 109.57 | 16.0 |
| 12.4 | 2.29 | 2.24 | 2.34 | 0.02 | -0.06 | 0.09 | 3.40 | 2.60 | 3.15 | 0.19 | 0.02 | -0.26 | 1.748 | 0.873 | 109.77 | 15.9 |
| 12.5 | 2.15 | 2.25 | 2.37 | -0.02 | -0.04 | 0.11 | 3.45 | 2.59 | 3.26 | 0.15 | 0.03 | -0.20 | 1.746 | 0.888 | 112.49 | 16.1 |
| 12.6 | 2.06 | 2.25 | 2.27 | -0.06 | -0.03 | 0.11 | 3.45 | 2.62 | 3.42 | 0.10 | 0.03 | -0.22 | 1.738 | 0.910 | 116.18 | 16.5 |
| 12.7 | 1.89 | 2.22 | 2.11 | -0.05 | -0.07 | 0.17 | 3.50 | 2.62 | 3.47 | 0.06 | 0.03 | -0.22 | 1.715 | 0.932 | 119.91 | 16.8 |
| 12.8 | 1.70 | 2.21 | 1.96 | -0.05 | -0.04 | 0.22 | 3.41 | 2.67 | 3.52 | 0.06 | -0.04 | -0.16 | 1.689 | 0.947 | 122.86 | 17.0 |
| 12.9 | 1.57 | 2.12 | 1.80 | -0.09 | 0.03 | 0.22 | 3.31 | 2.72 | 3.51 | 0.04 | 0.00 | -0.11 | 1.658 | 0.958 | 125.32 | 17.0 |
| 13.0 | 1.52 | 2.04 | 1.64 | -0.09 | -0.02 | 0.22 | 3.16 | 2.71 | 3.46 | -0.02 | 0.05 | -0.07 | 1.626 | 0.956 | 126.00 | 16.8 |
| 13.1 | 1.47 | 1.97 | 1.50 | -0.07 | -0.03 | 0.21 | 3.10 | 2.66 | 3.37 | -0.05 | -0.02 | -0.01 | 1.599 | 0.953 | 126.49 | 16.6 |
| 13.2 | 1.46 | 1.95 | 1.44 | -0.05 | 0.05 | 0.17 | 2.95 | 2.64 | 3.27 | -0.07 | -0.01 | 0.01 | 1.579 | 0.936 | 125.25 | 16.2 |
| 13.3 | 1.55 | 1.89 | 1.40 | -0.02 | 0.06 | 0.14 | 2.93 | 2.62 | 3.20 | -0.08 | 0.08 | 0.01 | 1.572 | 0.926 | 124.89 | 15.9 |
| 13.4 | 1.51 | 1.91 | 1.38 | -0.02 | -0.01 | 0.15 | 3.01 | 2.58 | 3.19 | -0.08 | 0.11 | 0.02 | 1.571 | 0.932 | 126.53 | 16.0 |
| 13.5 | 1.39 | 1.90 | 1.26 | -0.02 | -0.05 | 0.13 | 2.95 | 2.60 | 3.17 | -0.12 | 0.10 | 0.06 | 1.548 | 0.939 | 128.47 | 16.1 |
| 13.6 | 1.41 | 1.87 | 1.17 | 0.05 | -0.08 | 0.09 | 2.82 | 2.60 | 3.08 | -0.14 | 0.09 | 0.08 | 1.530 | 0.927 | 127.75 | 15.8 |
| 14.0 | 1.27 | 1.61 | 1.06 | 0.16 | -0.11 | 0.05 | 2.67 | 2.58 | 2.76 | -0.09 | 0.04 | -0.06 | 1.464 | 0.912 | 129.48 | 15.3 |
| 14.5 | 1.12 | 1.57 | 0.94 | 0.14 | -0.18 | 0.08 | 2.83 | 2.52 | 2.65 | 0.15 | -0.14 | -0.03 | 1.439 | 0.926 | 136.12 | 15.6 |
| 15.0 | 1.01 | 1.51 | 1.01 | -0.02 | 0.00 | 0.11 | 2.60 | 2.54 | 2.47 | 0.14 | -0.09 | 0.00 | 1.409 | 0.900 | 136.87 | 14.9 |
| 15.5 | 0.89 | 1.32 | 0.86 | -0.19 | 0.11 | -0.02 | 2.45 | 2.52 | 2.34 | 0.15 | -0.10 | 0.06 | 1.355 | 0.900 | 141.38 | 14.8 |
| 16.0 | 0.72 | 1.24 | 0.91 | -0.10 | 0.08 | 0.03 | 2.49 | 2.41 | 2.31 | -0.04 | -0.01 | 0.05 | 1.331 | 0.903 | 146.37 | 14.9 |
| 16.5 | 0.69 | 1.18 | 0.86 | -0.06 | 0.07 | 0.12 | 2.33 | 2.51 | 2.34 | -0.09 | 0.05 | 0.01 | 1.317 | 0.908 | 151.85 | 15.1 |
| 17.0 | 0.49 | 0.97 | 0.58 | -0.09 | 0.09 | 0.00 | 2.29 | 2.53 | 2.13 | -0.05 | 0.10 | -0.05 | 1.244 | 0.931 | 160.46 | 15.9 |
| 17.5 | 0.43 | 0.79 | 0.67 | -0.05 | 0.00 | 0.05 | 2.13 | 2.54 | 2.03 | -0.11 | 0.08 | 0.03 | 1.214 | 0.919 | 163.09 | 15.6 |
| 18.0 | 0.57 | 0.47 | 0.68 | 0.03 | -0.09 | -0.03 | 1.97 | 2.40 | 2.11 | -0.20 | 0.06 | 0.02 | 1.184 | 0.911 | 166.21 | 15.4 |
| 18.5 | 0.54 | 0.41 | 0.56 | 0.14 | -0.13 | 0.04 | 2.01 | 2.21 | 2.11 | -0.13 | 0.00 | 0.04 | 1.156 | 0.913 | 171.21 | 15.7 |
| 19.0 | 0.36 | 0.29 | 0.23 | 0.20 | -0.05 | -0.03 | 2.12 | 2.12 | 2.13 | -0.05 | -0.19 | 0.04 | 1.104 | 0.962 | 185.35 | 17.6 |
| 19.5 | 0.09 | 0.22 | 0.12 | 0.16 | 0.05 | -0.03 | 1.97 | 2.13 | 1.90 | 0.13 | -0.01 | 0.00 | 1.036 | 0.965 | 190.63 | 18.5 |
| 20.0 | 0.05 | 0.09 | 0.24 | 0.10 | 0.00 | 0.03 | 1.72 | 1.96 | 1.74 | 0.17 | 0.01 | -0.05 | 0.984 | 0.917 | 185.86 | 17.7 |
| 20.5 | 0.01 | -0.11 | 0.03 | -0.04 | 0.02 | 0.04 | 1.50 | 1.78 | 1.72 | 0.03 | 0.09 | 0.02 | 0.906 | 0.919 | 190.92 | 19.1 |
| 21.0 | 0.02 | -0.05 | 0.10 | 0.02 | -0.05 | 0.01 | 1.48 | 1.58 | 1.57 | 0.05 | 0.04 | 0.03 | 0.885 | 0.871 | 185.39 | 17.9 |
| 21.5 | -0.01 | -0.06 | 0.05 | -0.02 | -0.02 | 0.08 | 1.40 | 1.43 | 1.56 | 0.02 | -0.04 | 0.03 | 0.852 | 0.857 | 186.81 | 18.3 |
| 22.0 | -0.06 | -0.11 | -0.08 | -0.03 | 0.01 | -0.03 | 1.20 | 1.31 | 1.44 | -0.04 | -0.01 | 0.05 | 0.786 | 0.836 | 186.52 | 19.2 |
| 22.5 | -0.01 | -0.09 | -0.16 | 0.01 | 0.01 | -0.02 | 1.18 | 1.23 | 1.29 | -0.04 | -0.03 | 0.05 | 0.759 | 0.814 | 185.57 | 19.1 |
| 23.0 | 0.03 | -0.05 | -0.12 | 0.03 | 0.02 | -0.05 | 1.03 | 1.02 | 1.14 | -0.02 | 0.01 | 0.05 | 0.715 | 0.745 | 173.76 | 18.2 |
| 23.5 | 0.11 | 0.01 | -0.04 | 0.06 | 0.00 | -0.03 | 0.97 | 0.96 | 0.96 | 0.01 | 0.02 | 0.00 | 0.703 | 0.685 | 163.16 | 16.6 |
| 24.0 | 0.06 | 0.04 | 0.02 | 0.04 | -0.01 | -0.03 | 0.98 | 0.93 | 0.99 | 0.04 | 0.01 | 0.02 | 0.710 | 0.681 | 165.66 | 16.2 |
| 24.5 | 0.04 | 0.05 | -0.02 | 0.01 | 0.01 | -0.04 | 0.88 | 0.88 | 0.89 | 0.03 | 0.01 | 0.00 | 0.674 | 0.656 | 162.90 | 16.6 |
| 25.0 | 0.12 | 0.07 | -0.02 | 0.01 | 0.00 | -0.01 | 0.79 | 0.78 | 0.85 | 0.01 | 0.02 | -0.01 | 0.658 | 0.612 | 155.09 | 15.8 |

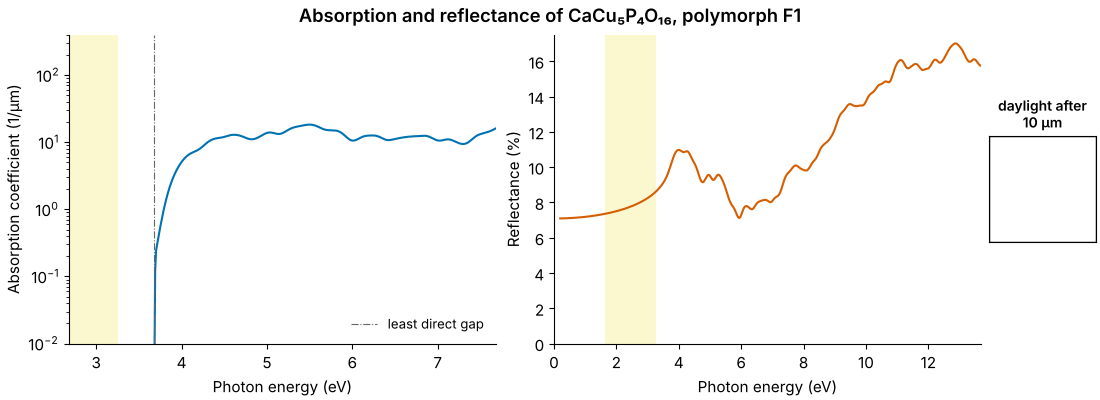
The absorption coefficient of the mean permittivity (left), and the reflectance face on as a mean over polarisations, smoothed by 0.05 eV (middle), moved up by 1.16 eV to HSE06's gap. Yellow marks the visible range. The square is the colour of daylight after 10 µm of the crystal, with no loss to reflection.

Daylight that has passed 10 µm of the crystal has the CIELAB coordinates L* 100, a* 0, b* 0, which is colourless. With no shift it has L* 98, a* -25, b* 112, which is yellow. Daylight and the eye are the CIE's standards, D65 and the observer of 1931. Excitons, which are left out, absorb below the gap, and so could colour it.

These are the most prominent peaks of the mean ε₂ between bands below 14 eV, after smoothing by 0.1 eV. The shares are those of the transitions within 0.25 eV of each, by the shells on which they start and end.

| Energy (eV) | ε₂ | Largest shares |
| --- | --- | --- |
| 5.42 | 1.12 | O p → Cu d 52%, Cu d → Cu d 26% and O p → O p 10% |
| 12.76 | 3.19 | O p → O p 18%, O p → Ca d 12% and Cu d → O p 10% |

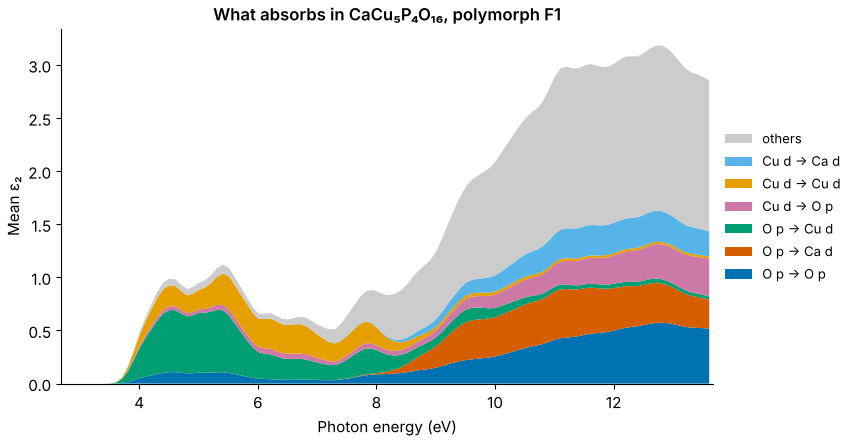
The mean ε₂, moved up by 1.16 eV to HSE06's gap, smoothed by 0.1 eV and split by the shells on which its transitions start and end. The shares are those at the coarser mesh's points, by the states' weights in the atoms' spheres.

#### Energy loss and films

A fast electron loses energy in proportion to −Im(1/ε), which peaks at a plasmon, where ε₁ passes through zero. A peak at which ε₁ stays far from zero comes from transitions between bands, and the main plasmon can lie above the range shown. Local fields, which are left out, move such peaks, and transitions above 30 eV count here only by their static part. The curve is highest near the end of its range, and isn't reliable there, since local fields can damp such a rise strongly and the calculated bands are running out.

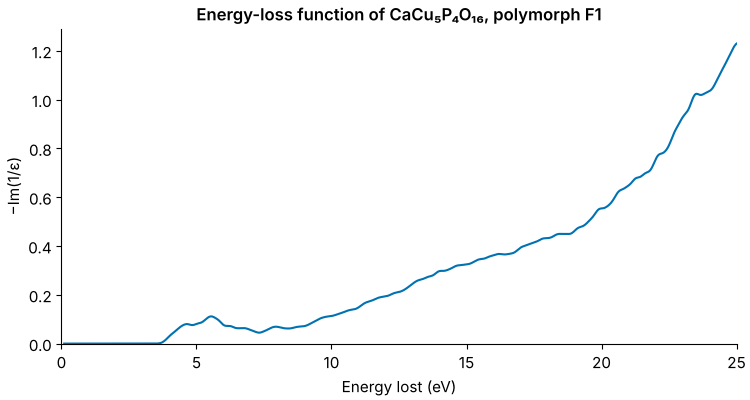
The loss function of the mean permittivity, as fast electrons would see it at small angles, moved up by 1.16 eV to HSE06's gap, smoothed by 0.1 eV.

A free-standing film of thickness d passes the share |(1 − r²) e^(iδ) / (1 − r² e^(2iδ))|² of the light, with r = (√ε − 1)/(√ε + 1) and δ = 2π √ε d/λ. The table gives it in %, for the mean permittivity.

| Wavelength (nm) | 50 nm | 200 nm | 1000 nm |
| --- | --- | --- | --- |
| 193 | 54.9 | 10.0 | 0.0 |
| 248 | 43.5 | 5.4 | 0.0 |
| 355 | 69.6 | 96.1 | 69.5 |
| 405 | 72.2 | 86.9 | 98.7 |
| 486 | 76.5 | 73.3 | 79.6 |
| 589 | 81.3 | 89.6 | 99.7 |
| 656 | 83.9 | 98.5 | 79.0 |
| 1064 | 92.5 | 79.1 | 84.8 |
| 1550 | 96.2 | 75.6 | 87.2 |
| 2500 | 98.5 | 83.9 | 77.7 |

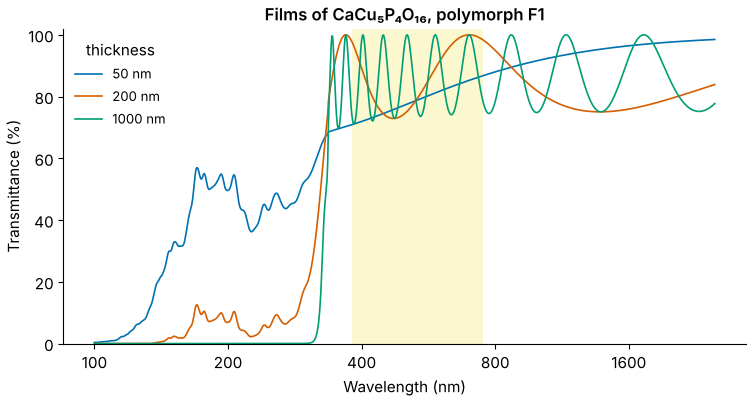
The transmittance of free-standing films of fine grains, with their interference fringes, moved up by 1.16 eV to HSE06's gap. Yellow marks the visible range.

#### Refractive index

Under the gap the principal indices are the roots of the tensor's eigenvalues, and the birefringence is the greatest less the least. The lattice's part, which lowers the index in the infrared, is left out.

| Wavelength (nm) | Least | Middle | Greatest | Mean | Birefringence |
| --- | --- | --- | --- | --- | --- |
| 355 | 1.810 | 1.858 | 1.918 | 1.862 | 0.107 |
| 405 | 1.766 | 1.807 | 1.858 | 1.810 | 0.092 |
| 486 | 1.737 | 1.773 | 1.820 | 1.777 | 0.082 |
| 589 | 1.721 | 1.754 | 1.798 | 1.758 | 0.077 |
| 656 | 1.715 | 1.747 | 1.790 | 1.751 | 0.075 |
| 1064 | 1.702 | 1.730 | 1.772 | 1.734 | 0.070 |
| 1550 | 1.697 | 1.725 | 1.766 | 1.730 | 0.069 |
| 2500 | 1.695 | 1.723 | 1.763 | 1.727 | 0.068 |
| 5000 | 1.694 | 1.721 | 1.762 | 1.726 | 0.068 |

The Abbe number is (n₅₈₉ − 1)/(n₄₈₆ − n₆₅₆) = 0.7578/0.02597 = 29. Infrared phonons and excitons, which are missing, would both lower it.

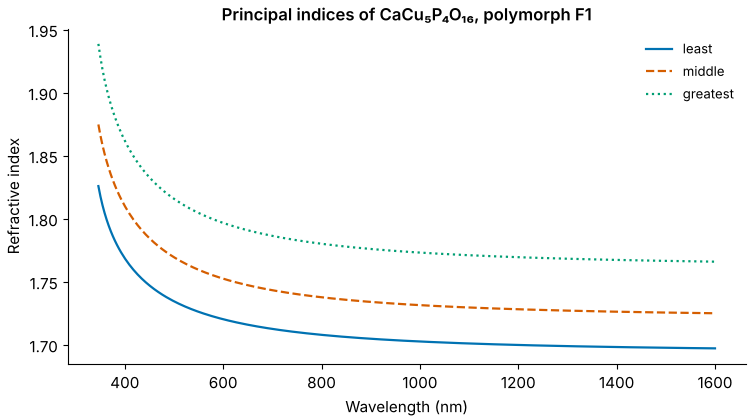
The three principal refractive indices where the crystal doesn't absorb by direct transitions, moved up by 1.16 eV to HSE06's gap. The lattice's part is left out.

Up to 2.76 eV the mean permittivity fits Sellmeier's form n² = 2.3169 + 0.6613 λ²/(λ² − 0.05056), with λ in µm, and misses by 1.9e-04 as a root mean square. From it come the group index, n − λ dn/dλ, and the dispersion of the group velocity, λ³/(2πc²) d²n/dλ². The lattice's part, which turns the dispersion negative in the infrared, is left out.

| Wavelength (nm) | Index | Group index | Dispersion (fs²/mm) |
| --- | --- | --- | --- |
| 486 | 1.777 | 1.906 | 446 |
| 589 | 1.758 | 1.833 | 285 |
| 656 | 1.751 | 1.808 | 232 |
| 1064 | 1.735 | 1.753 | 112 |
| 1550 | 1.730 | 1.738 | 71 |
| 2500 | 1.727 | 1.730 | 42 |

#### As a solar absorber

A film of thickness d with a mirror behind it absorbs the share 1 − exp(−2αd) of each energy in the standard spectrum AM1.5G (ASTM G173, 1000 W/m²), which gives its short-circuit current J. Its dark current is taken as the emission of a perfect absorber with its gap of 3.4136 eV, without spin–orbit coupling, at 300 K: J₀ = 2πq (kT)³ (x² + 2x + 2) exp(−x)/(h³c²) = 2.18e-51 mA/cm², with q the electron's charge and x the gap over kT. So a weak edge lowers the current, and isn't allowed to raise the open-circuit voltage, V = kT ln(J/J₀ + 1)/q. The efficiency is the greatest power on the diode's curve, J × V × the fill factor, over the sunlight's. All the sunlight above the gap would give 0.6 mA/cm² and 1.6%, which is Shockley and Queisser's limit. Defects, reflection and transport are left out.

| Thickness (nm) | J (mA/cm²) | Share of the light above the gap (%) | V (V) | Fill factor | Efficiency (%) |
| --- | --- | --- | --- | --- | --- |
| 50 | 0.02 | 4 | 2.920 | 0.950 | 0.1 |
| 100 | 0.04 | 8 | 2.935 | 0.950 | 0.1 |
| 200 | 0.07 | 12 | 2.947 | 0.950 | 0.2 |
| 500 | 0.12 | 20 | 2.960 | 0.950 | 0.3 |
| 1000 | 0.15 | 26 | 2.966 | 0.950 | 0.4 |
| 2000 | 0.17 | 30 | 2.970 | 0.950 | 0.5 |
| 5000 | 0.19 | 33 | 2.973 | 0.950 | 0.5 |

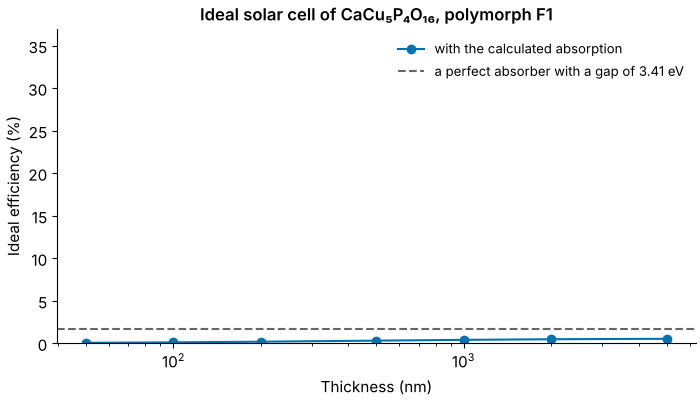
An ideal solar cell's efficiency against the film's thickness, with two passes of the light and a perfect absorber's dark current.

#### Error bars

Each value was found again from the coarser mesh's spectrum, and with the gap raised by its own error bar. Its error bar is the root of the sum of the two changes' squares. That covers the sampling of the Brillouin zone alone. The last column has each value with r²SCAN+rVV10+U's own gap, and so shows how much it hangs on the functional. Neither covers excitons, local fields or the lattice's motion.

|  | Finer mesh | Coarser mesh | Gap raised by its error bar | ± | With no shift |
| --- | --- | --- | --- | --- | --- |
| Mean electronic permittivity after the shift | 2.978 | 2.979 | 2.978 | 0.001 | 3.227 |
| Least principal permittivity | 2.869 | 2.870 | 2.869 | 0.001 | 3.088 |
| Greatest principal permittivity | 3.103 | 3.103 | 3.103 | 0.000 | 3.382 |
| Mean index at 589 nm | 1.7578 | 1.7583 | 1.7577 | 0.0005 | 1.8683 |
| Birefringence at 589 nm without local fields | 0.0768 | 0.0766 | 0.0768 | 0.0001 | 0.1028 |
| Abbe number | 29.2 | 29.2 | 29.2 | 0.0 | – |
| Energy at which absorption first reaches 1 per µm (eV) | 3.792 | 3.804 | 3.793 | 0.012 | 2.661 |
| Absorption 0.5 eV above the least direct gap (1/µm) | 7.53 | 7.39 | 7.54 | 0.14 | 5.35 |
| Absorption 1 eV above the least direct gap (1/µm) | 12.57 | 12.30 | 12.57 | 0.27 | 9.30 |
| Ideal solar efficiency of a 500 nm film (%) | 0.32 | 0.30 | 0.32 | 0.02 | 8.29 |
| Ideal solar efficiency of a 2 µm film (%) | 0.49 | 0.47 | 0.49 | 0.02 | 9.89 |
| Solar limit of a perfect absorber with the same gap (%) | 1.64 | 1.64 | 1.63 | 0.01 | 17.49 |
| Reflectance at 589 nm (%) | 7.55 | 7.56 | 7.55 | 0.01 | 9.17 |

The error bar of HSE06's gaps is the 0.0019 eV between its two meshes, and covers the mesh alone.

#### Limits

The least gap is 0.27 eV under the least direct one, and absorption between the two, which needs a phonon, a turned spin or both, is left out.

The shift rests on HSE06. Another hybrid can give another gap, which the error bars don't cover.

Local fields differ between the axes, so they can change the birefringence by far more than its error bar here. A self-consistent response to a field includes them, and this spectrum doesn't.

Gaussians at a few k-points give the absorption just above the edge as separate bumps, and what they spill under the least direct gap is cut from ε₂ but kept in ε₁. So the onset and any thin film's efficiency are rough.

Transitions within an open shell (d–d or f–f), which are weak but can set a crystal's colour, aren't described by independent electrons. Nor are the multiplets and the pull of a hole left in such a shell, so an edge that starts on one is rough.



Further known sources of error: the limited number of empty bands.

## Carrier masses of CaCu5P4O16 (F1)

The bands are VASP's, in r²SCAN, with a Hubbard U where the polymorph has one.

The values are those of state F1-1, which stands for the polymorph.

### The bands

The cell, in Å, is the one relaxed in r²SCAN+rVV10, with 26 atoms. Tensors below are in its Cartesian frame, directions in square brackets are the nearest short multiples of its vectors, within 8°, and k-points are fractions of its reciprocal vectors.

```
    4.9432    -0.0006     0.0045
   -0.2602     6.2848    -0.0124
   -0.1019    -0.4794     9.2867
```

The density was found in r²SCAN+U without spin–orbit coupling, in VASP, with plane waves to 500 eV on a 5×4×3 mesh. rVV10, which serves the forces, is left out. U − J is 3.3 eV on Cu d, as fixed by matching HSE06's moment in this compound. The moments were started opposed, as in the lowest of the calculated orders that fit this cell, and the cell ended with 3.0 μB. That state is kept at every temperature. That parts the two spins' edges by 166 meV for holes and 178 meV for electrons. Once heat disorders the moments both spins would count alike, which can double a band's effective density of states and add up to (k/e) ln 2 to the size of its Seebeck coefficient.

VASP printed these iterations, with the energy, its change and the residuals:

```
       N       E                     dE             d eps       ncg     rms          rms(c)
DAV:   1     0.592945743581E+04    0.59295E+04   -0.10551E+05 20536   0.261E+03
DAV:   2     0.115585806496E+04   -0.47736E+04   -0.44841E+04 21128   0.113E+03
DAV:   3    -0.880513247802E+02   -0.12439E+04   -0.11335E+04 29384   0.713E+02
DAV:   4    -0.303101396943E+03   -0.21505E+03   -0.20079E+03 33168   0.378E+02
DAV:   5    -0.328138837255E+03   -0.25037E+02   -0.24301E+02 33728   0.147E+02
DAV:   6    -0.331003772068E+03   -0.28649E+01   -0.28152E+01 33664   0.451E+01    0.351E+01
DAV:   7    -0.248989820188E+03    0.82014E+02   -0.74302E+01 29520   0.138E+02    0.221E+01
DAV:   8    -0.243462764759E+03    0.55271E+01   -0.24678E+01 32488   0.610E+01    0.139E+01
DAV:   9    -0.243005569119E+03    0.45720E+00   -0.75251E+00 32952   0.350E+01    0.101E+01
DAV:  10    -0.243460382285E+03   -0.45481E+00   -0.28692E+00 26736   0.315E+01    0.281E+00
DAV:  11    -0.243604846761E+03   -0.14446E+00   -0.87331E-01 32160   0.153E+01    0.120E+00
DAV:  12    -0.243594825362E+03    0.10021E-01   -0.14226E-01 28448   0.556E+00    0.638E-01
DAV:  13    -0.243596458017E+03   -0.16327E-02   -0.41367E-02 30688   0.308E+00    0.408E-01
DAV:  14    -0.243597675139E+03   -0.12171E-02   -0.13372E-02 31112   0.261E+00    0.248E-01
DAV:  15    -0.243598382476E+03   -0.70734E-03   -0.60319E-03 30008   0.148E+00    0.116E-01
DAV:  16    -0.243598534320E+03   -0.15184E-03   -0.99528E-04 28304   0.637E-01    0.865E-02
DAV:  17    -0.243598770030E+03   -0.23571E-03   -0.88747E-04 22632   0.630E-01    0.543E-02
DAV:  18    -0.243598893973E+03   -0.12394E-03   -0.26664E-04 15328   0.361E-01    0.433E-02
DAV:  19    -0.243599048473E+03   -0.15450E-03   -0.18684E-04 13720   0.398E-01    0.245E-02
DAV:  20    -0.243599122195E+03   -0.73723E-04   -0.15040E-04 13736   0.288E-01    0.158E-02
DAV:  21    -0.243599130203E+03   -0.80074E-05   -0.17780E-04 15752   0.210E-01    0.945E-03
DAV:  22    -0.243599145817E+03   -0.15615E-04   -0.87277E-05 13864   0.113E-01    0.853E-03
DAV:  23    -0.243599158424E+03   -0.12607E-04   -0.38654E-05 12896   0.132E-01    0.458E-03
DAV:  24    -0.243599161010E+03   -0.25861E-05   -0.24708E-05 12896   0.920E-02
   1 F= -.24359916E+03 E0= -.24359916E+03  d E =-.120070E-18  mag=     3.0000
```

Transport needs the bands' slopes within a few kT of each edge, which a uniform mesh smooths over where a valley is narrow. So the levels were found on an 8×8×6 mesh. No band bends sharply enough near an edge to need a finer spacing there. The mesh has 196 distinct k-points. 22 valence and 5 conduction levels come within 1.2 eV of the edges, and BoltzTraP2 fitted each by a Fourier series that reaches 103 Å in real space. The density, the levels and the fit took 3866 s on 16 CPUs (AMD EPYC).

These are the levels in eV that VASP returned at the 160 k-points that come nearest to either edge, with the nearest first. V1 is the highest valence level and C1 the lowest conduction level.

| k | V3 | V2 | V1 | C1 | C2 | C3 |
| --- | --- | --- | --- | --- | --- | --- |
| (0.5, 0, 0) | 3.5204 | 3.5355 | 3.5960 | 6.0935 | 6.2850 | 6.3194 |
| (0.375, 0, 0) | 3.5059 | 3.5064 | 3.5634 | 6.0944 | 6.2774 | 6.3104 |
| (0.5, 0.5, 0.167) | 3.5736 | 3.7538 | 3.8525 | 6.2963 | 6.4895 | 6.5943 |
| (0.5, 0.5, 0) | 3.5893 | 3.7664 | 3.8514 | 6.2968 | 6.4892 | 6.5945 |
| (0.5, 0.5, 0.333) | 3.5666 | 3.7358 | 3.8512 | 6.2953 | 6.4907 | 6.5930 |
| (0.5, 0, 0.167) | 3.5208 | 3.5316 | 3.5956 | 6.0962 | 6.2840 | 6.3160 |
| (0.375, 0, 0.167) | 3.5014 | 3.5128 | 3.5762 | 6.0970 | 6.2760 | 6.3134 |
| (0.375, 0, −0.167) | 3.4824 | 3.5337 | 3.5625 | 6.0972 | 6.2773 | 6.3026 |
| (0.25, 0, 0) | 3.3595 | 3.4632 | 3.5057 | 6.0978 | 6.2739 | 6.2868 |
| (0.5, 0.5, 0.5) | 3.5690 | 3.7302 | 3.8493 | 6.2948 | 6.4916 | 6.5920 |
| (0.25, 0, 0.167) | 3.4149 | 3.4385 | 3.4984 | 6.0998 | 6.2718 | 6.2953 |
| (0.25, 0, −0.167) | 3.3251 | 3.5067 | 3.5104 | 6.1006 | 6.2757 | 6.2786 |
| (0.5, 0, 0.333) | 3.5202 | 3.5202 | 3.5957 | 6.1020 | 6.2821 | 6.3094 |
| (0.375, 0, 0.333) | 3.5101 | 3.5180 | 3.5822 | 6.1024 | 6.2745 | 6.3088 |
| (0.375, 0, −0.333) | 3.4671 | 3.5528 | 3.5716 | 6.1027 | 6.2757 | 6.2975 |
| (0.125, 0, 0) | 3.3717 | 3.4310 | 3.4887 | 6.1035 | 6.2600 | 6.2904 |
| (0.25, 0, 0.333) | 3.4525 | 3.4797 | 3.4866 | 6.1045 | 6.2715 | 6.2958 |
| (0.125, 0, 0.167) | 3.3708 | 3.4327 | 3.4872 | 6.1047 | 6.2701 | 6.2893 |
| (0.5, 0, 0.5) | 3.5115 | 3.5118 | 3.5961 | 6.1051 | 6.2812 | 6.3061 |
| (0.375, 0, 0.5) | 3.4910 | 3.5446 | 3.5792 | 6.1054 | 6.2743 | 6.3007 |
| (0.25, 0, −0.333) | 3.3890 | 3.5031 | 3.5359 | 6.1056 | 6.2753 | 6.2784 |
| (0.125, 0, −0.167) | 3.3338 | 3.4834 | 3.4879 | 6.1060 | 6.2569 | 6.2940 |
| (0, 0, 0) | 3.3914 | 3.4159 | 3.4896 | 6.1067 | 6.2476 | 6.3030 |
| (0.25, 0, 0.5) | 3.4389 | 3.4938 | 3.5239 | 6.1075 | 6.2732 | 6.2871 |
| (0, 0, 0.167) | 3.3543 | 3.4597 | 3.4896 | 6.1081 | 6.2530 | 6.3053 |
| (0.125, 0, 0.333) | 3.3356 | 3.4823 | 3.4883 | 6.1084 | 6.2772 | 6.2918 |
| (0.125, 0, −0.333) | 3.3174 | 3.4881 | 3.5168 | 6.1098 | 6.2635 | 6.2964 |
| (0.125, 0, 0.5) | 3.3161 | 3.4900 | 3.5157 | 6.1111 | 6.2737 | 6.2953 |
| (0, 0, 0.333) | 3.3248 | 3.4918 | 3.5010 | 6.1112 | 6.2635 | 6.3097 |
| (0, 0, 0.5) | 3.3143 | 3.4942 | 3.5164 | 6.1128 | 6.2686 | 6.3118 |
| (0.5, 0.375, 0.167) | 3.5454 | 3.7188 | 3.8318 | 6.2939 | 6.4260 | 6.5715 |
| (0.5, 0.375, 0.333) | 3.5464 | 3.7069 | 3.8282 | 6.2927 | 6.4286 | 6.5687 |
| (0.5, 0.375, 0) | 3.5712 | 3.7350 | 3.8263 | 6.2950 | 6.4288 | 6.5635 |
| (0.5, 0.375, 0.5) | 3.5533 | 3.7072 | 3.8210 | 6.2926 | 6.4337 | 6.5578 |
| (0.5, 0.375, −0.167) | 3.5747 | 3.7325 | 3.8194 | 6.2949 | 6.4338 | 6.5529 |
| (0.5, 0.375, −0.333) | 3.5616 | 3.7163 | 3.8179 | 6.2938 | 6.4363 | 6.5501 |
| (0.375, 0.5, 0.333) | 3.5332 | 3.6486 | 3.7999 | 6.2885 | 6.4917 | 6.5954 |
| (0.375, 0.5, 0.5) | 3.5608 | 3.6282 | 3.7967 | 6.2880 | 6.4913 | 6.5942 |
| (0.5, 0.125, 0.167) | 3.5239 | 3.5646 | 3.6578 | 6.1508 | 6.2851 | 6.3723 |
| (0.375, 0.125, 0.167) | 3.5232 | 3.5495 | 3.5964 | 6.1511 | 6.2786 | 6.3624 |
| (0.5, 0.125, 0) | 3.5202 | 3.5709 | 3.6526 | 6.1511 | 6.2866 | 6.3675 |
| (0.375, 0.125, 0) | 3.5337 | 3.5417 | 3.5715 | 6.1518 | 6.2802 | 6.3528 |
| (0.375, −0.125, 0) | 3.4772 | 3.5365 | 3.6336 | 6.1524 | 6.2783 | 6.3674 |
| (0.375, −0.125, −0.167) | 3.5044 | 3.5088 | 3.6354 | 6.1530 | 6.2775 | 6.3662 |
| (0.375, 0.125, 0.333) | 3.5391 | 3.5540 | 3.6064 | 6.1545 | 6.2773 | 6.3594 |
| (0.25, −0.125, 0) | 3.3969 | 3.4393 | 3.5574 | 6.1547 | 6.2757 | 6.3508 |
| (0.25, 0.125, 0.167) | 3.4349 | 3.4772 | 3.4903 | 6.1552 | 6.2745 | 6.3414 |
| (0.375, 0.5, 0.167) | 3.5701 | 3.6829 | 3.7915 | 6.2899 | 6.4901 | 6.5948 |
| (0.5, 0.125, 0.333) | 3.5216 | 3.5635 | 3.6537 | 6.1558 | 6.2833 | 6.3668 |
| (0.25, 0.125, 0) | 3.3786 | 3.4889 | 3.5363 | 6.1561 | 6.2766 | 6.3297 |
| (0.375, 0.125, −0.167) | 3.5313 | 3.5610 | 3.5614 | 6.1563 | 6.2805 | 6.3398 |
| (0.5, 0.125, −0.167) | 3.5248 | 3.5759 | 3.6420 | 6.1564 | 6.2863 | 6.3566 |
| (0.25, −0.125, −0.167) | 3.3844 | 3.4409 | 3.5568 | 6.1568 | 6.2767 | 6.3455 |
| (0.25, 0.125, 0.333) | 3.4469 | 3.4951 | 3.4991 | 6.1574 | 6.2743 | 6.3437 |
| (0.375, −0.125, 0.167) | 3.4848 | 3.5397 | 3.6339 | 6.1579 | 6.2774 | 6.3635 |
| (0.125, −0.125, 0) | 3.3258 | 3.4751 | 3.5173 | 6.1585 | 6.2933 | 6.3252 |
| (0.375, 0.5, −0.333) | 3.5806 | 3.6357 | 3.7885 | 6.2888 | 6.4888 | 6.5932 |
| (0.375, 0.125, 0.5) | 3.5412 | 3.5631 | 3.6002 | 6.1590 | 6.2775 | 6.3459 |
| (0.25, −0.125, 0.167) | 3.4511 | 3.4602 | 3.5426 | 6.1593 | 6.2739 | 6.3561 |
| (0.25, 0.125, −0.167) | 3.3320 | 3.5071 | 3.5753 | 6.1594 | 6.2785 | 6.3198 |
| (0.375, −0.125, −0.333) | 3.4794 | 3.5284 | 3.6358 | 6.1595 | 6.2758 | 6.3615 |
| (0.375, 0.125, −0.333) | 3.5225 | 3.5739 | 3.5821 | 6.1601 | 6.2791 | 6.3359 |
| (0.25, 0.125, 0.5) | 3.4228 | 3.5184 | 3.5546 | 6.1605 | 6.2762 | 6.3337 |
| (0.125, −0.125, 0.167) | 3.3066 | 3.5027 | 3.5180 | 6.1612 | 6.2921 | 6.3359 |
| (0.125, 0.125, 0) | 3.3113 | 3.4836 | 3.5294 | 6.1615 | 6.2925 | 6.3094 |
| (0.125, 0.125, 0.167) | 3.3778 | 3.4605 | 3.4764 | 6.1615 | 6.2917 | 6.3194 |
| (0.5, 0.125, 0.5) | 3.5220 | 3.5645 | 3.6448 | 6.1615 | 6.2831 | 6.3556 |
| (0.25, 0.125, −0.333) | 3.3809 | 3.5210 | 3.5840 | 6.1616 | 6.2783 | 6.3215 |
| (0.125, −0.125, −0.167) | 3.3738 | 3.4395 | 3.4999 | 6.1618 | 6.2963 | 6.3212 |
| (0.5, 0.125, −0.333) | 3.5282 | 3.5699 | 3.6384 | 6.1618 | 6.2845 | 6.3503 |
| (0, 0.125, 0) | 3.3165 | 3.5020 | 3.5102 | 6.1624 | 6.3056 | 6.3066 |
| (0.125, 0.125, 0.333) | 3.4096 | 3.4652 | 3.4759 | 6.1633 | 6.2941 | 6.3280 |
| (0.125, 0.125, −0.167) | 3.3018 | 3.5062 | 3.5695 | 6.1633 | 6.2959 | 6.3078 |
| (0, 0.125, −0.167) | 3.3018 | 3.5152 | 3.5456 | 6.1635 | 6.3072 | 6.3146 |
| (0.25, −0.125, −0.333) | 3.3884 | 3.4789 | 3.5443 | 6.1641 | 6.2759 | 6.3448 |
| (0, 0.125, 0.167) | 3.3745 | 3.4623 | 3.4778 | 6.1646 | 6.3078 | 6.3100 |
| (0.375, −0.125, 0.333) | 3.4992 | 3.5224 | 3.6337 | 6.1646 | 6.2757 | 6.3585 |
| (0.125, 0.125, −0.333) | 3.3249 | 3.5127 | 3.5766 | 6.1649 | 6.2982 | 6.3165 |
| (0.125, 0.125, 0.5) | 3.3623 | 3.4955 | 3.5427 | 6.1650 | 6.2973 | 6.3267 |
| (0.375, −0.125, 0.5) | 3.4911 | 3.5234 | 3.6341 | 6.1655 | 6.2748 | 6.3576 |
| (0.25, −0.125, 0.333) | 3.4759 | 3.4908 | 3.5131 | 6.1664 | 6.2731 | 6.3562 |
| (0.375, −0.375, 0.5) | 3.5127 | 3.6017 | 3.7808 | 6.2845 | 6.4374 | 6.5660 |
| (0, 0.125, −0.333) | 3.3194 | 3.5111 | 3.5516 | 6.1667 | 6.3109 | 6.3260 |
| (0.125, −0.125, 0.333) | 3.3294 | 3.5037 | 3.5097 | 6.1670 | 6.2937 | 6.3431 |
| (0.375, −0.375, 0.333) | 3.5077 | 3.6313 | 3.7802 | 6.2855 | 6.4391 | 6.5609 |
| (0.375, −0.375, −0.333) | 3.5286 | 3.6103 | 3.7792 | 6.2850 | 6.4309 | 6.5730 |
| (0, 0.125, 0.333) | 3.3941 | 3.4654 | 3.4668 | 6.1681 | 6.3115 | 6.3207 |
| (0.125, −0.125, −0.333) | 3.3663 | 3.4600 | 3.4758 | 6.1681 | 6.2978 | 6.3270 |
| (0.25, −0.125, 0.5) | 3.4577 | 3.4889 | 3.5241 | 6.1690 | 6.2742 | 6.3502 |
| (0, 0.125, 0.5) | 3.3526 | 3.4879 | 3.5229 | 6.1691 | 6.3130 | 6.3289 |
| (0.375, 0.5, −0.167) | 3.6048 | 3.6753 | 3.7781 | 6.2902 | 6.4870 | 6.5931 |
| (0.125, −0.125, 0.5) | 3.3593 | 3.4795 | 3.4955 | 6.1707 | 6.2965 | 6.3381 |
| (0.375, 0.5, 0) | 3.6068 | 3.7038 | 3.7752 | 6.2908 | 6.4880 | 6.5936 |
| (0.375, −0.375, −0.167) | 3.5594 | 3.6501 | 3.7749 | 6.2865 | 6.4261 | 6.5751 |
| (0.375, −0.375, 0.167) | 3.5541 | 3.6723 | 3.7742 | 6.2870 | 6.4345 | 6.5628 |
| (0.375, −0.375, 0) | 3.5755 | 3.6835 | 3.7693 | 6.2875 | 6.4281 | 6.5699 |
| (0.375, 0.375, 0.333) | 3.5541 | 3.6353 | 3.7688 | 6.2874 | 6.4273 | 6.5632 |
| (0.375, 0.375, 0.167) | 3.5506 | 3.6488 | 3.7609 | 6.2888 | 6.4264 | 6.5635 |
| (0.375, 0.375, 0.5) | 3.5828 | 3.6241 | 3.7609 | 6.2872 | 6.4307 | 6.5524 |
| (0.5, 0.25, 0.167) | 3.5268 | 3.6437 | 3.7591 | 6.2870 | 6.2891 | 6.4827 |
| (0.5, 0.25, 0.333) | 3.5319 | 3.6408 | 3.7536 | 6.2877 | 6.2909 | 6.4784 |
| (0.5, 0.25, 0) | 3.5365 | 3.6560 | 3.7528 | 6.2892 | 6.2907 | 6.4732 |
| (0.375, 0.375, −0.333) | 3.6013 | 3.6244 | 3.7450 | 6.2884 | 6.4331 | 6.5423 |
| (0.5, 0.25, 0.5) | 3.5397 | 3.6453 | 3.7427 | 6.2877 | 6.2973 | 6.4638 |
| (0.5, 0.25, −0.167) | 3.5496 | 3.6614 | 3.7405 | 6.2907 | 6.2955 | 6.4593 |
| (0.375, 0.375, 0) | 3.5939 | 3.6664 | 3.7365 | 6.2900 | 6.4289 | 6.5532 |
| (0.5, 0.25, −0.333) | 3.5480 | 3.6532 | 3.7365 | 6.2892 | 6.2997 | 6.4542 |
| (0.375, 0.375, −0.167) | 3.6099 | 3.6533 | 3.7290 | 6.2898 | 6.4322 | 6.5428 |
| (0.375, −0.25, −0.167) | 3.4910 | 3.5847 | 3.7215 | 6.2811 | 6.2894 | 6.4839 |
| (0.375, −0.25, −0.333) | 3.5081 | 3.5492 | 3.7214 | 6.2795 | 6.2958 | 6.4804 |
| (0.375, −0.25, 0.5) | 3.5022 | 3.5455 | 3.7188 | 6.2790 | 6.3032 | 6.4721 |
| (0.375, −0.25, 0) | 3.5097 | 3.6156 | 3.7174 | 6.2823 | 6.2903 | 6.4796 |
| (0.375, −0.25, 0.333) | 3.4943 | 3.5793 | 3.7171 | 6.2801 | 6.3038 | 6.4676 |
| (0.375, −0.25, 0.167) | 3.5107 | 3.6130 | 3.7158 | 6.2818 | 6.2973 | 6.4716 |
| (0.375, 0.25, 0.333) | 3.5532 | 3.6021 | 3.6923 | 6.2826 | 6.2887 | 6.4690 |
| (0, 0.5, 0) | 3.4695 | 3.5714 | 3.6861 | 6.3195 | 6.4755 | 6.5880 |
| (0.375, 0.25, 0.167) | 3.5376 | 3.5980 | 3.6850 | 6.2840 | 6.2870 | 6.4709 |
| (0.375, 0.25, 0.5) | 3.5783 | 3.5941 | 3.6819 | 6.2828 | 6.2935 | 6.4540 |
| (0.125, 0.5, 0) | 3.4603 | 3.5738 | 3.6758 | 6.3067 | 6.4782 | 6.5893 |
| (0, 0.375, −0.167) | 3.3899 | 3.5558 | 3.6708 | 6.3175 | 6.4247 | 6.5536 |
| (0, 0.375, 0) | 3.4116 | 3.5591 | 3.6694 | 6.3173 | 6.4229 | 6.5466 |
| (0, 0.5, 0.167) | 3.4766 | 3.5509 | 3.6693 | 6.3196 | 6.4782 | 6.5926 |
| (0.25, −0.25, 0.333) | 3.4968 | 3.5148 | 3.5746 | 6.2781 | 6.3052 | 6.4753 |
| (0.25, −0.25, 0.5) | 3.4596 | 3.4601 | 3.5924 | 6.2786 | 6.3073 | 6.4741 |
| (0.25, −0.25, 0.167) | 3.5074 | 3.5317 | 3.5894 | 6.2790 | 6.2972 | 6.4740 |
| (0.25, 0.25, 0.333) | 3.4667 | 3.5159 | 3.5546 | 6.2800 | 6.2909 | 6.4578 |
| (0.25, −0.25, −0.333) | 3.4159 | 3.4653 | 3.6093 | 6.2801 | 6.3009 | 6.4718 |
| (0.25, 0.25, 0.167) | 3.4750 | 3.5136 | 3.5445 | 6.2805 | 6.2905 | 6.4541 |
| (0.25, −0.25, 0) | 3.4595 | 3.5351 | 3.6117 | 6.2805 | 6.2910 | 6.4724 |
| (0.25, −0.25, −0.167) | 3.4012 | 3.5061 | 3.6176 | 6.2810 | 6.2926 | 6.4713 |
| (0.25, 0.25, 0.5) | 3.4196 | 3.5730 | 3.5750 | 6.2815 | 6.2937 | 6.4482 |
| (0.25, 0.25, 0) | 3.4537 | 3.5146 | 3.5940 | 6.2825 | 6.2929 | 6.4412 |
| (0.125, 0.375, −0.167) | 3.4112 | 3.5687 | 3.6643 | 6.3062 | 6.4265 | 6.5427 |
| (0.25, 0.25, −0.333) | 3.3848 | 3.5740 | 3.6135 | 6.2835 | 6.2964 | 6.4348 |
| (0.25, −0.375, 0.333) | 3.5156 | 3.5378 | 3.6235 | 6.2835 | 6.4387 | 6.5698 |
| (0.25, 0.25, −0.167) | 3.3886 | 3.5520 | 3.6209 | 6.2840 | 6.2960 | 6.4315 |
| (0.25, −0.375, 0.5) | 3.4615 | 3.4948 | 3.6430 | 6.2840 | 6.4391 | 6.5727 |
| (0.25, 0.5, −0.333) | 3.4986 | 3.5934 | 3.6631 | 6.2890 | 6.4863 | 6.5966 |
| (0.375, 0.25, −0.333) | 3.5852 | 3.5929 | 3.6607 | 6.2843 | 6.2967 | 6.4412 |
| (0.25, −0.375, 0.167) | 3.5515 | 3.5957 | 3.6138 | 6.2845 | 6.4322 | 6.5674 |
| (0.25, 0.375, 0.333) | 3.5114 | 3.5240 | 3.6146 | 6.2849 | 6.4273 | 6.5591 |
| (0.375, 0.25, 0) | 3.5631 | 3.5974 | 3.6587 | 6.2854 | 6.2898 | 6.4583 |
| (0.25, −0.375, −0.333) | 3.4735 | 3.5418 | 3.6542 | 6.2856 | 6.4327 | 6.5730 |
| (0.375, 0.25, −0.167) | 3.5893 | 3.5977 | 3.6411 | 6.2856 | 6.2947 | 6.4437 |
| (0.25, 0.375, 0.167) | 3.5114 | 3.5787 | 3.5858 | 6.2859 | 6.4270 | 6.5542 |
| (0.25, 0.375, 0.5) | 3.4616 | 3.5738 | 3.6326 | 6.2860 | 6.4290 | 6.5533 |
| (0.25, −0.375, 0) | 3.5155 | 3.6167 | 3.6389 | 6.2861 | 6.4257 | 6.5685 |
| (0.25, 0.5, 0.333) | 3.4855 | 3.5553 | 3.6394 | 6.2863 | 6.4903 | 6.5987 |
| (0.25, −0.375, −0.167) | 3.4529 | 3.5951 | 3.6543 | 6.2866 | 6.4258 | 6.5712 |
| (0.25, 0.5, 0.5) | 3.4745 | 3.5529 | 3.6582 | 6.2871 | 6.4899 | 6.5998 |
| (0.25, 0.5, 0.167) | 3.5526 | 3.6111 | 3.6123 | 6.2874 | 6.4874 | 6.5943 |
| (0.125, 0.375, 0) | 3.4124 | 3.5464 | 3.6594 | 6.3044 | 6.4258 | 6.5408 |
| (0.25, 0.375, 0) | 3.5168 | 3.5746 | 3.6311 | 6.2879 | 6.4284 | 6.5439 |
| (0.25, 0.375, −0.333) | 3.4507 | 3.6183 | 3.6321 | 6.2880 | 6.4303 | 6.5427 |
| (0.125, 0.5, −0.167) | 3.4794 | 3.5811 | 3.6590 | 6.3082 | 6.4790 | 6.5929 |
| (0.25, 0.375, −0.167) | 3.4472 | 3.6129 | 3.6413 | 6.2890 | 6.4300 | 6.5382 |
| (0.25, 0.5, 0) | 3.5380 | 3.6262 | 3.6452 | 6.2893 | 6.4837 | 6.5916 |
| (0.25, 0.5, −0.167) | 3.4910 | 3.6354 | 3.6533 | 6.2900 | 6.4830 | 6.5928 |
| (0.125, −0.375, 0) | 3.4004 | 3.5746 | 3.6555 | 6.3044 | 6.4230 | 6.5586 |
| (0.125, −0.25, 0) | 3.2804 | 3.5513 | 3.5812 | 6.2921 | 6.2990 | 6.4534 |

BoltzTraP2 returned 3.8538 eV for the valence band's top and 6.0935 eV for the conduction band's bottom. Their difference is a gap of 2.240 eV, against 0.400 eV in the run that relaxed the cell, which had rVV10 and other settings, and no Hubbard term. The gap is left as it is, with no hybrid's correction.

A series can swing between its points, so 40 further k-points beside the edges were calculated and kept out of the fit:

| k | V1 calculated | V1 fitted | C1 calculated | C1 fitted |
| --- | --- | --- | --- | --- |
| (0.254, −0.009, −0.007) | 3.5099 | 3.5099 | 6.0980 | 6.0979 |
| (0.23, −0.007, 0.019) | 3.5014 | 3.5013 | 6.0987 | 6.0987 |
| (0.238, 0.024, −0.047) | 3.4970 | 3.4970 | 6.1012 | 6.1012 |
| (0.199, 0.044, 0.038) | 3.4830 | 3.4815 | 6.1079 | 6.1079 |
| (0.379, −0.009, −0.007) | 3.5678 | 3.5677 | 6.0947 | 6.0947 |
| (0.355, −0.007, 0.019) | 3.5569 | 3.5570 | 6.0950 | 6.0950 |
| (0.363, 0.024, −0.047) | 3.5487 | 3.5488 | 6.0972 | 6.0972 |
| (0.324, 0.044, 0.038) | 3.5269 | 3.5283 | 6.1029 | 6.1029 |
| (0.379, −0.009, 0.159) | 3.5797 | 3.5796 | 6.0973 | 6.0973 |
| (0.355, −0.007, 0.185) | 3.5665 | 3.5670 | 6.0982 | 6.0982 |
| (0.363, 0.024, 0.12) | 3.5608 | 3.5615 | 6.0977 | 6.0977 |
| (0.324, 0.044, 0.205) | 3.5341 | 3.5368 | 6.1050 | 6.1051 |
| (−0.496, −0.009, −0.007) | 3.5963 | 3.5963 | 6.0938 | 6.0938 |
| (0.48, −0.007, 0.019) | 3.5962 | 3.5961 | 6.0937 | 6.0938 |
| (0.488, 0.024, −0.047) | 3.5958 | 3.5960 | 6.0961 | 6.0961 |
| (0.449, 0.044, 0.038) | 3.5948 | 3.5942 | 6.1009 | 6.1010 |
| (−0.496, −0.009, 0.159) | 3.5945 | 3.5947 | 6.0965 | 6.0965 |
| (0.48, −0.007, 0.185) | 3.5985 | 3.5978 | 6.0972 | 6.0972 |
| (0.488, 0.024, 0.12) | 3.6001 | 3.5998 | 6.0967 | 6.0967 |
| (0.449, 0.044, 0.205) | 3.6043 | 3.6043 | 6.1036 | 6.1036 |
| (−0.496, 0.366, 0.159) | 3.8282 | 3.8282 | 6.2935 | 6.2936 |
| (0.48, 0.369, 0.185) | 3.8273 | 3.8279 | 6.2936 | 6.2936 |
| (0.488, 0.399, 0.12) | 3.8385 | 3.8386 | 6.2950 | 6.2950 |
| (0.449, 0.419, 0.205) | 3.8356 | 3.8371 | 6.2941 | 6.2940 |
| (−0.496, 0.491, −0.007) | 3.8512 | 3.8512 | 6.2968 | 6.2968 |
| (0.48, 0.494, 0.019) | 3.8496 | 3.8497 | 6.2966 | 6.2966 |
| (0.488, −0.476, −0.047) | 3.8502 | 3.8501 | 6.2966 | 6.2965 |
| (0.449, −0.456, 0.038) | 3.8380 | 3.8386 | 6.2951 | 6.2950 |
| (−0.496, 0.491, 0.159) | 3.8524 | 3.8523 | 6.2963 | 6.2963 |
| (0.48, 0.494, 0.185) | 3.8531 | 3.8536 | 6.2961 | 6.2960 |
| (0.488, −0.476, 0.12) | 3.8507 | 3.8510 | 6.2965 | 6.2964 |
| (0.449, −0.456, 0.205) | 3.8425 | 3.8439 | 6.2945 | 6.2944 |
| (−0.496, 0.491, 0.326) | 3.8512 | 3.8512 | 6.2953 | 6.2953 |
| (0.48, 0.494, 0.352) | 3.8511 | 3.8511 | 6.2950 | 6.2950 |
| (0.488, −0.476, 0.286) | 3.8507 | 3.8508 | 6.2956 | 6.2955 |
| (0.449, −0.456, 0.371) | 3.8415 | 3.8416 | 6.2933 | 6.2933 |
| (−0.496, 0.491, 0.493) | 3.8492 | 3.8491 | 6.2947 | 6.2948 |
| (0.48, 0.494, −0.481) | 3.8476 | 3.8476 | 6.2946 | 6.2946 |
| (0.488, −0.476, 0.453) | 3.8483 | 3.8482 | 6.2947 | 6.2947 |
| (0.449, −0.456, −0.462) | 3.8383 | 3.8382 | 6.2927 | 6.2927 |

Over all the bands, weighted by how near each level is to its edge, the root mean square miss is 0.9 meV. The series overshoots the calculated edges by 1 meV at most.

### Valleys and band edges

A valley is a minimum of a band's distance from the gap. Minima with a barrier of under 15 meV between them count as one valley, which is placed at a point of symmetry if it holds one, and its depth is that of its lowest point. These lie within 0.3 eV of their edge. Copies are those that symmetry makes, less any that are joined in that way, and more copies or bands hold more carriers at the same energy. Each band here holds one electron to a cell, since the two spins are counted apart.

| Carriers | k | Depth (eV) | Copies | Bands |
| --- | --- | --- | --- | --- |
| holes | (0.5, 0.5, 0) | 0.000 | 1 | 1 |
| holes | (0.5, 0.5, 0) | 0.087 | 1 | 1 |
| holes | (0, 0.5, 0) | 0.168 | 1 | 1 |
| holes | (0.5, 0.5, 0.5) | 0.284 | 1 | 1 |
| electrons | (0.5, 0, 0) | 0.000 | 1 | 1 |
| electrons | (0, 0, 0) | 0.154 | 1 | 1 |
| electrons | (0.5, 0, 0.5) | 0.176 | 1 | 1 |

The highest valence band is 0.42 eV wide among the calculated points, and the lowest conduction band 0.40 eV.

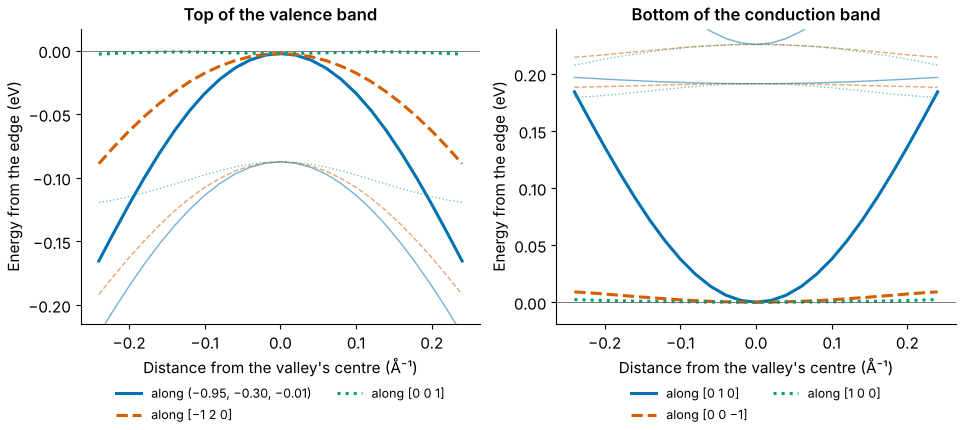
The interpolated bands of CaCu5P4O16 (F1) near each edge, in r²SCAN+U, along the three principal axes of that side's conductivity. Thick lines are the band at the edge, and thin ones any of the next three that come into view. The two panels have their own scales.

The band at the holes' edge, in eV from that edge, through k = (0.5, 0.5, 0):

| Distance (Å⁻¹) | Along (−0.95, −0.30, −0.01) | Along [−1 2 0] | Along [0 0 1] |
| --- | --- | --- | --- |
| −0.24 | −0.1653 | −0.0889 | −0.0028 |
| −0.22 | −0.1428 | −0.0756 | −0.0023 |
| −0.20 | −0.1209 | −0.0632 | −0.0018 |
| −0.18 | −0.1001 | −0.0519 | −0.0014 |
| −0.16 | −0.0807 | −0.0416 | −0.0012 |
| −0.14 | −0.0630 | −0.0325 | −0.0011 |
| −0.12 | −0.0472 | −0.0245 | −0.0011 |
| −0.10 | −0.0337 | −0.0177 | −0.0013 |
| −0.08 | −0.0225 | −0.0122 | −0.0015 |
| −0.06 | −0.0137 | −0.0079 | −0.0018 |
| −0.04 | −0.0074 | −0.0048 | −0.0021 |
| −0.02 | −0.0036 | −0.0030 | −0.0023 |
| 0.00 | −0.0024 | −0.0024 | −0.0024 |
| 0.02 | −0.0036 | −0.0030 | −0.0023 |
| 0.04 | −0.0074 | −0.0048 | −0.0021 |
| 0.06 | −0.0137 | −0.0079 | −0.0018 |
| 0.08 | −0.0225 | −0.0122 | −0.0015 |
| 0.10 | −0.0337 | −0.0177 | −0.0013 |
| 0.12 | −0.0472 | −0.0245 | −0.0011 |
| 0.14 | −0.0630 | −0.0325 | −0.0011 |
| 0.16 | −0.0807 | −0.0416 | −0.0012 |
| 0.18 | −0.1001 | −0.0519 | −0.0014 |
| 0.20 | −0.1209 | −0.0632 | −0.0018 |
| 0.22 | −0.1428 | −0.0756 | −0.0023 |
| 0.24 | −0.1653 | −0.0889 | −0.0028 |

Its rise is its mean move away from the gap at ±0.04 Å⁻¹, and a parabola has m/mₑ = 3.81 eV Å² × k² over that rise. These masses are the fitted series' at this one point, and the next section's average over all the warm carriers.

| Along | Rise (meV) | Mass (mₑ) |
| --- | --- | --- |
| (−0.95, −0.30, −0.01) | 5.00 | 1.2 |
| [−1 2 0] | 2.40 | 2.5 |
| [0 0 1] | −0.30 | bends towards the gap |

The band at the electrons' edge, in eV from that edge, through k = (0.5, 0, 0):

| Distance (Å⁻¹) | Along [0 1 0] | Along [0 0 −1] | Along [1 0 0] |
| --- | --- | --- | --- |
| −0.24 | 0.1844 | 0.0091 | 0.0023 |
| −0.22 | 0.1599 | 0.0082 | 0.0019 |
| −0.20 | 0.1361 | 0.0072 | 0.0015 |
| −0.18 | 0.1132 | 0.0061 | 0.0012 |
| −0.16 | 0.0916 | 0.0050 | 0.0009 |
| −0.14 | 0.0716 | 0.0040 | 0.0007 |
| −0.12 | 0.0536 | 0.0030 | 0.0005 |
| −0.10 | 0.0378 | 0.0021 | 0.0004 |
| −0.08 | 0.0245 | 0.0014 | 0.0002 |
| −0.06 | 0.0139 | 0.0008 | 0.0001 |
| −0.04 | 0.0062 | 0.0004 | 0.0001 |
| −0.02 | 0.0016 | 0.0001 | 0.0000 |
| 0.00 | 0.0000 | 0.0000 | 0.0000 |
| 0.02 | 0.0016 | 0.0001 | 0.0000 |
| 0.04 | 0.0062 | 0.0004 | 0.0001 |
| 0.06 | 0.0139 | 0.0008 | 0.0001 |
| 0.08 | 0.0245 | 0.0014 | 0.0002 |
| 0.10 | 0.0378 | 0.0021 | 0.0004 |
| 0.12 | 0.0536 | 0.0030 | 0.0005 |
| 0.14 | 0.0716 | 0.0040 | 0.0007 |
| 0.16 | 0.0916 | 0.0050 | 0.0009 |
| 0.18 | 0.1132 | 0.0061 | 0.0012 |
| 0.20 | 0.1361 | 0.0072 | 0.0015 |
| 0.22 | 0.1599 | 0.0082 | 0.0019 |
| 0.24 | 0.1844 | 0.0091 | 0.0023 |

Its rises and masses are found in the same way. A rise that is smaller than the fit's miss gives only a rough mass.

| Along | Rise (meV) | Mass (mₑ) |
| --- | --- | --- |
| [0 1 0] | 6.20 | 0.98 |
| [0 0 −1] | 0.40 | 15 |
| [1 0 0] | 0.10 | flat |

### Effective masses

The mass that counts for conduction averages over every valley and band that the carriers occupy. With one time τ between collisions, σ = ne²τ/m, so the calculated σ/τ and n give the tensor 1/m without any knowledge of τ.

For holes at 300 K, BoltzTraP2 returned these densities and conductivities, with σ/τ in 10¹⁶ S/(m s):

| Fermi level into the band (eV) | Holes per cm³ | xx | xy | xz | yy | yz | zz |
| --- | --- | --- | --- | --- | --- | --- | --- |
| −0.230 | 1.41×10¹⁶ | 0.0255 | 0.0028 | 0.0004 | 0.0173 | −0.0002 | 0.0006 |
| −0.210 | 3.07×10¹⁶ | 0.0553 | 0.0062 | 0.0009 | 0.0374 | −0.0004 | 0.0014 |
| −0.190 | 6.64×10¹⁶ | 0.1198 | 0.0134 | 0.0019 | 0.0811 | −0.0008 | 0.0030 |
| −0.170 | 1.44×10¹⁷ | 0.2595 | 0.0289 | 0.0042 | 0.1758 | −0.0018 | 0.0065 |
| −0.150 | 3.12×10¹⁷ | 0.5621 | 0.0627 | 0.0091 | 0.3807 | −0.0039 | 0.0141 |
| −0.130 | 6.75×10¹⁷ | 1.2163 | 0.1356 | 0.0197 | 0.8240 | −0.0084 | 0.0305 |
| −0.110 | 1.46×10¹⁸ | 2.6272 | 0.2929 | 0.0425 | 1.7797 | −0.0181 | 0.0659 |
| −0.090 | 3.14×10¹⁸ | 5.6516 | 0.6299 | 0.0915 | 3.8284 | −0.0391 | 0.1418 |
| −0.070 | 6.69×10¹⁸ | 12.0535 | 1.3426 | 0.1948 | 8.1651 | −0.0839 | 0.3025 |
| −0.050 | 1.40×10¹⁹ | 25.2616 | 2.8104 | 0.4071 | 17.1122 | −0.1780 | 0.6343 |
| −0.030 | 2.85×10¹⁹ | 51.2004 | 5.6815 | 0.8213 | 34.6823 | −0.3698 | 1.2887 |
| −0.010 | 5.49×10¹⁹ | 98.0005 | 10.8187 | 1.5623 | 66.3765 | −0.7397 | 2.4870 |
| +0.010 | 9.75×10¹⁹ | 172.7480 | 18.8827 | 2.7419 | 116.9640 | −1.3991 | 4.4892 |

Between those rows, the 1.0×10¹⁷ holes per cm³ of a net doping of 10¹⁷ have this σ/τ, in the same unit:

```
    0.1803     0.0201     0.0029
    0.0201     0.1221    -0.0012
    0.0029    -0.0012     0.0045
```

Dividing by ne²/mₑ = 0.2818, also in that unit, gives 1/m in 1/mₑ:

```
    0.640     0.071     0.010
    0.071     0.433    -0.004
    0.010    -0.004     0.016
```

Its principal masses are 1.5 along (0.95, 0.30, 0.01), 2.4 along [−1 2 0] and over 30 along [0 0 1]. The conductivity mass of grains side by side is their harmonic mean, 2.75 mₑ. The Fermi level lies 0.179 eV from the edge, inside the gap, where one parabolic band of free electrons would hold 2.43×10¹⁶ per cm³. The density-of-states mass is therefore (1.00×10¹⁷/2.43×10¹⁶)^(2/3) = 2.57 mₑ.

With four different tenths of the k-points left out of the fit, though never the two at the edges, the conductivity mass is 2.752, 2.754, 2.762 and 2.763. Its largest change, 0.0083 mₑ, is taken as the error from the sampling.

For electrons at 300 K, BoltzTraP2 returned these densities and conductivities, with σ/τ in 10¹⁶ S/(m s):

| Fermi level into the band (eV) | Electrons per cm³ | xx | xy | xz | yy | yz | zz |
| --- | --- | --- | --- | --- | --- | --- | --- |
| −0.270 | 1.05×10¹⁶ | 0.0001 | −0.0011 | 0.0000 | 0.0276 | −0.0001 | 0.0002 |
| −0.250 | 2.27×10¹⁶ | 0.0002 | −0.0025 | 0.0000 | 0.0599 | −0.0003 | 0.0003 |
| −0.230 | 4.93×10¹⁶ | 0.0005 | −0.0053 | 0.0001 | 0.1298 | −0.0006 | 0.0008 |
| −0.210 | 1.07×10¹⁷ | 0.0011 | −0.0115 | 0.0001 | 0.2813 | −0.0013 | 0.0016 |
| −0.190 | 2.32×10¹⁷ | 0.0024 | −0.0250 | 0.0002 | 0.6096 | −0.0028 | 0.0036 |
| −0.170 | 5.02×10¹⁷ | 0.0053 | −0.0541 | 0.0005 | 1.3209 | −0.0060 | 0.0077 |
| −0.150 | 1.09×10¹⁸ | 0.0115 | −0.1172 | 0.0012 | 2.8608 | −0.0129 | 0.0167 |
| −0.130 | 2.35×10¹⁸ | 0.0248 | −0.2535 | 0.0025 | 6.1896 | −0.0279 | 0.0360 |
| −0.110 | 5.08×10¹⁸ | 0.0534 | −0.5473 | 0.0054 | 13.3630 | −0.0600 | 0.0774 |
| −0.090 | 1.09×10¹⁹ | 0.1144 | −1.1761 | 0.0116 | 28.7171 | −0.1283 | 0.1650 |
| −0.070 | 2.33×10¹⁹ | 0.2419 | −2.5033 | 0.0244 | 61.1146 | −0.2701 | 0.3454 |
| −0.050 | 4.86×10¹⁹ | 0.4976 | −5.2234 | 0.0501 | 127.4900 | −0.5509 | 0.6967 |
| −0.030 | 9.79×10¹⁹ | 0.9728 | −10.4891 | 0.0975 | 255.8740 | −1.0590 | 1.3092 |

Between those rows, the 1.0×10¹⁷ electrons per cm³ of a net doping of 10¹⁷ have this σ/τ, in the same unit:

```
    0.001055    -0.010778     0.000107
   -0.010778     0.263190    -0.001188
    0.000107    -0.001188     0.001534
```

Dividing by ne²/mₑ = 0.2818, also in that unit, gives 1/m in 1/mₑ:

```
    0.00374    -0.03825     0.00038
   -0.03825     0.93398    -0.00422
    0.00038    -0.00422     0.00544
```

Its principal masses are 1.1 along [0 1 0], over 30 along [0 0 1] and over 30 along [1 0 0]. The conductivity mass of grains side by side is their harmonic mean, 3.18 mₑ. The Fermi level lies 0.211 eV from the edge, inside the gap, where one parabolic band of free electrons would hold 7.03×10¹⁵ per cm³. The density-of-states mass is therefore (1.00×10¹⁷/7.03×10¹⁵)^(2/3) = 5.87 mₑ.

With four different tenths of the k-points left out of the fit, though never the two at the edges, the conductivity mass is 3.182, 3.181, 3.181 and 3.181. Its largest change, 9.0×10⁻⁴ mₑ, is taken as the error from the sampling. BoltzTraP2's four fits and sums, for both carriers, took 32 s on 4 CPUs (AMD EPYC).

Hotter carriers reach further from the edge, where a band is no longer a parabola and other valleys begin:

| Carriers | T (K) | Lightest | Middle | Heaviest | Conductivity mass | Density-of-states mass |
| --- | --- | --- | --- | --- | --- | --- |
| holes | 300 | 1.51 | 2.43 | over 30 | 2.75 | 2.57 |
| holes | 600 | 1.80 | 2.86 | over 30 | 3.20 | 2.44 |
| holes | 900 | 2.39 | 3.81 | 21.9 | 4.13 | 2.71 |
| electrons | 300 | 1.07 | over 30 | over 30 | 3.18 | 5.87 |
| electrons | 600 | 1.31 | over 30 | over 30 | 3.91 | 4.66 |
| electrons | 900 | 1.73 | over 30 | over 30 | 5.13 | 4.38 |

### The undoped crystal

A band holds carriers as N = 2(m kT/2πħ²)^(3/2) levels at its edge would, with m the density-of-states mass above. Heat then excites nᵢ = √(N_c N_v) exp(−E_g/2kT) of each kind. The gap is 2.240 eV, as these bands have it, and is kept at its value for atoms at rest.

| T (K) | N_c (per cm³) | N_v (per cm³) | E_g/2kT | nᵢ (per cm³) | Fermi level above the valence top (eV) |
| --- | --- | --- | --- | --- | --- |
| 300 | 3.57×10²⁰ | 1.03×10²⁰ | 43.32 | 29.5 | 1.104 |
| 600 | 7.13×10²⁰ | 2.70×10²⁰ | 21.66 | 1.72×10¹¹ | 1.095 |
| 900 | 1.19×10²¹ | 5.83×10²⁰ | 14.44 | 4.47×10¹⁴ | 1.092 |

### The Hall effect

With one kind of carrier alone, a Hall measurement gives n/r in place of the carriers' density n. With one time between collisions, the factor r is 1 for a single parabolic band, and departs from it where bands are warped or where light and heavy carriers conduct together. The sums were taken on a mesh of 99×77×55. For each carrier, S is the sum of v²(−∂f/∂E) along an axis, in 1/mₑ, and A is that of the slopes times the band's curvature in the plane of two axes, in 1/mₑ². For a field along axis 3, r₃ = A₁₂/(S₁S₂), and likewise for the others. None is given where the carriers would have to move along an axis with a mass over 3, since they would hop. A time that changes with energy would raise r. The fit and these sums took 20 s on 16 CPUs (AMD EPYC).

For holes, axes 1, 2 and 3 lie along (−0.95, −0.30, −0.01), [−1 2 0] and [0 0 1].

| T (K) | Per cm³ | S₁ | S₂ | S₃ | A₂₃ | A₁₃ | A₁₂ | r₃ |
| --- | --- | --- | --- | --- | --- | --- | --- | --- |
| 300 | 10¹⁷ | 0.6621 | 0.4112 | 0.01580 | 0.006110 | 0.002641 | 0.2698 | 0.99 |
| 300 | 10¹⁹ | 0.6609 | 0.4106 | 0.01578 | 0.006084 | 0.002571 | 0.2689 | 0.99 |
| 300 | 10²⁰ | 0.6494 | 0.4045 | 0.01610 | 0.006025 | 0.002140 | 0.2602 | 0.99 |
| 600 | 10¹⁷ | 0.5555 | 0.3506 | 0.03232 | 0.007327 | 7.658×10⁻⁴ | 0.2028 | 1.04 |
| 600 | 10¹⁹ | 0.5540 | 0.3497 | 0.03256 | 0.007345 | 7.396×10⁻⁴ | 0.2019 | 1.04 |
| 600 | 10²⁰ | 0.5403 | 0.3419 | 0.03475 | 0.007509 | 5.097×10⁻⁴ | 0.1933 | 1.05 |
| 900 | 10¹⁷ | 0.4158 | 0.2639 | 0.04670 | 0.006693 | −0.001670 | 0.1287 | 1.18 |
| 900 | 10¹⁹ | 0.4148 | 0.2633 | 0.04683 | 0.006693 | −0.001688 | 0.1282 | 1.18 |
| 900 | 10²⁰ | 0.4057 | 0.2577 | 0.04792 | 0.006685 | −0.001850 | 0.1232 | 1.18 |

### Limits

A mass's error bar is its largest change when a tenth of the k-points is left out of the fit. That covers the sampling alone, and not the functional or the model. Along [0 0 1] the holes' mass is over 3, so their motion that way would be by hopping, and band transport's values along it aren't to be believed. Any open shell's filling is the one in which the run settled, and wasn't compared with others. No Boltzmann mobility is given. Moments that heat has disordered would scatter the carriers and change their bands, which this calculation leaves out. Whether the crystal can be doped is a question for its defects.

## Thermoelectric transport in CaCu5P4O16 (F1)

The bands are VASP's, in r²SCAN, with a Hubbard U where the polymorph has one.

The values are those of state F1-1, which stands for the polymorph. The bands, and any rates of scattering, are those of the calculation of the carriers.

### From the bands alone

The Seebeck coefficient S is the mean entropy that a carrier takes with it, over its charge. It depends on how the time between collisions changes with energy, and not on its size, so with few carriers, all of one kind, the bands nearly settle it. Rigid bands are filled to each doping. Two simple models show how much it hangs on the scattering: one time for all carriers, and a rate in proportion to the density of states, as sound waves give. σ/τ is the conductivity for each second of that one time. A mean S is tr(σS)/tr σ, in which each direction counts by its conductivity, so off-diagonal terms can put it outside the three entries shown. The second model's rate can turn the sign of S, which is that model's doing and no prediction. Where heat excites about as many carriers as the doping gives, electrons and holes cancel in S, which then hangs on the gap and on the ratio of their times.

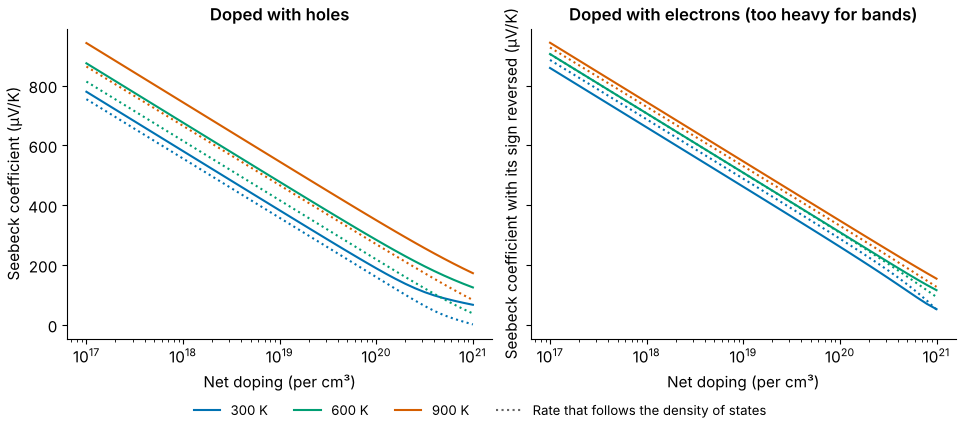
The Seebeck coefficient of CaCu5P4O16 (F1) from its bands alone, for grains side by side. Solid lines give every carrier the same time between collisions, and dotted ones a rate of scattering in proportion to the density of states. Where the carriers are too heavy for bands, the values are only formal.

With holes, BoltzTraP2's sums give the following, with S in μV/K:

| T (K) | Net doping per cm³ | Fermi level into the band (eV) | S xx | S yy | S zz | Mean S | Mean S in the second model | σ/τ (S/(m s)) |
| --- | --- | --- | --- | --- | --- | --- | --- | --- |
| 300 | 10¹⁷ | −0.179 | +779 | +778 | +820 | +779 | +755 | 1.02×10¹⁵ |
| 300 | 3×10¹⁷ | −0.151 | +685 | +684 | +726 | +685 | +660 | 3.07×10¹⁵ |
| 300 | 10¹⁸ | −0.120 | +581 | +580 | +622 | +581 | +556 | 1.02×10¹⁶ |
| 300 | 3×10¹⁸ | −0.091 | +486 | +485 | +528 | +486 | +461 | 3.07×10¹⁶ |
| 300 | 10¹⁹ | −0.059 | +383 | +382 | +426 | +383 | +358 | 1.02×10¹⁷ |
| 300 | 3×10¹⁹ | −0.029 | +289 | +288 | +337 | +289 | +263 | 3.05×10¹⁷ |
| 300 | 10²⁰ | +0.011 | +189 | +187 | +253 | +189 | +160 | 1.01×10¹⁸ |
| 300 | 3×10²⁰ | +0.064 | +112 | +109 | +210 | +112 | +67 | 2.90×10¹⁸ |
| 300 | 10²¹ | +0.155 | +62 | +59 | +174 | +67 | +1 | 8.41×10¹⁸ |
| 600 | 10¹⁷ | −0.409 | +871 | +865 | +1022 | +875 | +814 | 8.81×10¹⁴ |
| 600 | 3×10¹⁷ | −0.352 | +776 | +771 | +927 | +780 | +719 | 2.64×10¹⁵ |
| 600 | 10¹⁸ | −0.289 | +672 | +667 | +824 | +676 | +615 | 8.81×10¹⁵ |
| 600 | 3×10¹⁸ | −0.233 | +578 | +572 | +729 | +582 | +520 | 2.64×10¹⁶ |
| 600 | 10¹⁹ | −0.170 | +474 | +469 | +626 | +478 | +417 | 8.79×10¹⁶ |
| 600 | 3×10¹⁹ | −0.111 | +381 | +375 | +532 | +384 | +322 | 2.63×10¹⁷ |
| 600 | 10²⁰ | −0.044 | +280 | +274 | +430 | +284 | +219 | 8.61×10¹⁷ |
| 600 | 3×10²⁰ | +0.026 | +195 | +188 | +337 | +200 | +126 | 2.46×10¹⁸ |
| 600 | 10²¹ | +0.122 | +119 | +110 | +230 | +125 | +38 | 7.01×10¹⁸ |
| 900 | 10¹⁷ | −0.672 | +938 | +927 | +1054 | +942 | +864 | 6.82×10¹⁴ |
| 900 | 3×10¹⁷ | −0.587 | +843 | +832 | +960 | +848 | +769 | 2.05×10¹⁵ |
| 900 | 10¹⁸ | −0.494 | +739 | +729 | +856 | +744 | +665 | 6.82×10¹⁵ |
| 900 | 3×10¹⁸ | −0.409 | +645 | +634 | +761 | +649 | +571 | 2.05×10¹⁶ |
| 900 | 10¹⁹ | −0.315 | +541 | +530 | +657 | +546 | +467 | 6.81×10¹⁶ |
| 900 | 3×10¹⁹ | −0.229 | +447 | +436 | +563 | +452 | +373 | 2.03×10¹⁷ |
| 900 | 10²⁰ | −0.133 | +345 | +334 | +458 | +350 | +270 | 6.68×10¹⁷ |
| 900 | 3×10²⁰ | −0.041 | +256 | +244 | +362 | +261 | +177 | 1.92×10¹⁸ |
| 900 | 10²¹ | +0.073 | +169 | +155 | +253 | +173 | +83 | 5.64×10¹⁸ |

With four different tenths of the k-points left out of the fit, the mean S at 300 K and 10¹⁹ holes per cm³ is +382.9, +382.9, +383.3 and +383.3.

With electrons, which are too heavy for band transport, so that these are formal values, BoltzTraP2's sums give the following, with S in μV/K:

| T (K) | Net doping per cm³ | Fermi level into the band (eV) | S xx | S yy | S zz | Mean S | Mean S in the second model | σ/τ (S/(m s)) |
| --- | --- | --- | --- | --- | --- | --- | --- | --- |
| 300 | 10¹⁷ | −0.211 | −839 | −859 | −785 | −859 | −886 | 8.86×10¹⁴ |
| 300 | 3×10¹⁷ | −0.183 | −745 | −764 | −690 | −764 | −791 | 2.66×10¹⁵ |
| 300 | 10¹⁸ | −0.152 | −641 | −660 | −586 | −660 | −687 | 8.86×10¹⁵ |
| 300 | 3×10¹⁸ | −0.123 | −547 | −565 | −492 | −566 | −593 | 2.66×10¹⁶ |
| 300 | 10¹⁹ | −0.092 | −443 | −461 | −388 | −462 | −489 | 8.85×10¹⁶ |
| 300 | 3×10¹⁹ | −0.063 | −351 | −366 | −292 | −367 | −394 | 2.65×10¹⁷ |
| 300 | 10²⁰ | −0.029 | −254 | −261 | −187 | −261 | −288 | 8.79×10¹⁷ |
| 300 | 3×10²⁰ | +0.008 | −195 | −160 | −89 | −161 | −187 | 2.59×10¹⁸ |
| 300 | 10²¹ | +0.083 | −305 | −50 | −54 | −52 | −51 | 7.54×10¹⁸ |
| 600 | 10¹⁷ | −0.459 | −1036 | −904 | −874 | −906 | −905 | 7.20×10¹⁴ |
| 600 | 3×10¹⁷ | −0.402 | −942 | −809 | −779 | −811 | −811 | 2.16×10¹⁵ |
| 600 | 10¹⁸ | −0.340 | −838 | −705 | −675 | −707 | −707 | 7.20×10¹⁵ |
| 600 | 3×10¹⁸ | −0.283 | −743 | −611 | −581 | −612 | −612 | 2.16×10¹⁶ |
| 600 | 10¹⁹ | −0.220 | −640 | −507 | −477 | −509 | −508 | 7.19×10¹⁶ |
| 600 | 3×10¹⁹ | −0.163 | −546 | −412 | −383 | −414 | −413 | 2.15×10¹⁷ |
| 600 | 10²⁰ | −0.098 | −444 | −308 | −282 | −310 | −308 | 7.08×10¹⁷ |
| 600 | 3×10²⁰ | −0.034 | −352 | −213 | −197 | −215 | −209 | 2.05×10¹⁸ |
| 600 | 10²¹ | +0.055 | −237 | −114 | −137 | −116 | −93 | 5.81×10¹⁸ |
| 900 | 10¹⁷ | −0.728 | −1028 | −942 | −947 | −943 | −928 | 5.49×10¹⁴ |
| 900 | 3×10¹⁷ | −0.643 | −938 | −847 | −853 | −849 | −833 | 1.65×10¹⁵ |
| 900 | 10¹⁸ | −0.549 | −835 | −743 | −750 | −745 | −729 | 5.49×10¹⁵ |
| 900 | 3×10¹⁸ | −0.464 | −740 | −649 | −655 | −650 | −634 | 1.65×10¹⁶ |
| 900 | 10¹⁹ | −0.371 | −636 | −545 | −552 | −547 | −531 | 5.48×10¹⁶ |
| 900 | 3×10¹⁹ | −0.285 | −541 | −450 | −458 | −452 | −436 | 1.64×10¹⁷ |
| 900 | 10²⁰ | −0.189 | −437 | −347 | −356 | −348 | −331 | 5.39×10¹⁷ |
| 900 | 3×10²⁰ | −0.099 | −339 | −253 | −268 | −254 | −235 | 1.56×10¹⁸ |
| 900 | 10²¹ | +0.013 | −224 | −153 | −184 | −154 | −127 | 4.56×10¹⁸ |

With four different tenths of the k-points left out of the fit, the mean S at 300 K and 10¹⁹ electrons per cm³ is −461.8, −461.8, −461.8 and −461.8.

### Limits

The error bar on a Seebeck coefficient from the bands alone is its largest change when a tenth of the k-points is left out of the fit. That covers the sampling alone, and not the functional or the model. Along [0 0 1] the holes' mass is over 3, so their motion that way would be by hopping, and band transport's values along it aren't to be believed. U − J is 3.3 eV on Cu d, as fixed by matching HSE06's moment in this compound. The moments were started opposed, as in the lowest of the calculated orders that fit this cell, and the cell ended with 3.0 μB. That state is kept at every temperature. That parts the two spins' edges by 166 meV for holes and 178 meV for electrons. Once heat disorders the moments both spins would count alike, which can double a band's effective density of states and add up to (k/e) ln 2 to the size of its Seebeck coefficient. Any open shell's filling is the one in which the run settled, and wasn't compared with others. No power factor is given. Moments that heat has disordered would scatter the carriers and change their bands, which this calculation leaves out. The electrons are so heavy that they may hop, and the Seebeck coefficient of a band then doesn't apply. The bands are taken as rigid, and as they are at 0 K. Whether the crystal can be doped so far, or survives these temperatures, isn't decided here.
